# Simulated properties of Ge2Bi3Sb3F32, polymorph F3

The nominal charges in Ge2Bi3Sb3F32 are Ge +4, Bi +3, Sb +5 and F -1. A structure search gave the polymorphs and their orderings their names. “The learned potential” is the interatomic potential of that search. These logs supplement a report on the compound, whose other calculations supply the inputs that aren't derived here.

F3-1, one ordering of polymorph F3, as relaxed in r²SCAN+rVV10 with no U, in fractional coordinates:
P1; a 8.075, b 9.210, c 9.576, α 77.0, β 66.2, γ 64.6
Ge 0.162 0.558 0.440
Ge 0.185 0.661 0.775
Bi 0.730 0.457 0.443
Bi 0.106 0.135 0.591
Bi 0.236 0.379 0.063
Sb 0.606 0.051 0.693
Sb 0.837 0.223 0.058
Sb 0.472 0.904 0.260
F 0.234 0.840 0.700
F 0.952 0.117 0.871
F 0.482 0.745 0.164
F 0.087 0.233 0.018
F 0.187 0.367 0.554
F 0.339 0.106 0.715
F 0.407 0.526 0.409
F 0.515 0.206 0.837
F 0.937 0.510 0.190
F 0.813 0.329 0.650
F 0.255 0.443 0.272
F 0.580 0.747 0.402
F 0.264 0.618 0.943
F 0.158 0.466 0.843
F 0.589 0.894 0.852
F 0.588 0.226 0.091
F 0.734 0.325 0.245
F 0.946 0.764 0.881
F 0.434 0.070 0.378
F 0.874 0.013 0.659
F 0.346 0.074 0.137
F 0.718 0.899 0.134
F 0.694 0.910 0.543
F 0.911 0.572 0.485
F 0.772 0.423 0.951
F 0.218 0.928 0.412
F 0.095 0.659 0.618
F 0.031 0.251 0.380
F 0.616 0.225 0.539
F 0.108 0.739 0.336
F 0.923 0.028 0.165
F 0.435 0.548 0.666
Ge has 6 F at 1.71–1.93 Å; Bi has 5 or 9 F at 2.13–2.60 Å (uncounted ones from 2.58); Sb has 6 F at 1.85–1.95 Å.
By those neighbours, the Ge polyhedra share corners with one another and form isolated groups; the Bi polyhedra share corners and edges with one another and form isolated groups; no two Sb share an anion. All the bonds between cations and anions together form a three-dimensional network.

A calculation below may use another cell or other axes, or relax the structure again.

## Thermal expansion and heat capacity of polymorph F3

The phonons here are calculated in the learned interatomic potential that was used for the structure search.

A harmonic crystal doesn't expand. A real one does because its frequencies change with strain, so that straining it can lower the phonons' free energy at the cost of some elastic energy. Two routes are taken. The first expands to first order about the static structure, which gives every direction. The second finds the least of the free energy over several volumes, which also gives the bulk modulus against temperature, but it keeps the static shape of the cell at each volume. Neither includes the change of frequency that the phonons' own amplitudes bring.

Polymorph F3's values are those of ordering F3-1 (P1, 40 atoms) alone. It stands for 100% of the weight at 300 K, which is its own and that of any other orderings that weren't calculated and are assigned to it. It is periodic, so disorder among the sites isn't included.

### Polymorph F3

The ordering (P1, 40 atoms) was taken from DFT and relaxed again in the learned potential, since phonons need a structure at rest in the forces that are used. Its volume went from 14.685 to 14.795 Å³ per atom, a change of 0.7%, and the furthest that an atom moved within the cell was 0.133 Å. The conventional cell is then a = 8.080, b = 9.216 and c = 9.619 Å, with α = 77.4°, β = 66.1° and γ = 64.8°.

The force constants come from moving each of the 40 atoms of the primitive cell by ±0.02 Å along three axes, in a supercell of 2520 atoms whose shortest repeat is 36.2 Å. On a mesh of 8×8×6 wave vectors, which avoids Γ, the frequencies reach 23.19 THz and average 9.05 THz. As interpolated, the lowest is imaginary, at 0.33i THz, and the 0.04% of the modes that are imaginary or under 0.1 THz are left out of every sum.



The mesh's modes are spread as follows, per atom of the crystal. Each mode is divided among the elements by their shares of its kinetic energy.

| Frequency (THz) | All | F | Ge | Sb | Bi |
| --- | --- | --- | --- | --- | --- |
| 0.00 to 0.77 | 0.0277 | 0.0117 | 0.0018 | 0.0055 | 0.0087 |
| 0.77 to 1.55 | 0.1423 | 0.0699 | 0.0072 | 0.0290 | 0.0362 |
| 1.55 to 2.32 | 0.1996 | 0.1000 | 0.0103 | 0.0333 | 0.0560 |
| 2.32 to 3.09 | 0.2257 | 0.1410 | 0.0137 | 0.0275 | 0.0434 |
| 3.09 to 3.87 | 0.1949 | 0.1417 | 0.0078 | 0.0151 | 0.0303 |
| 3.87 to 4.64 | 0.1094 | 0.0766 | 0.0056 | 0.0048 | 0.0224 |
| 4.64 to 5.41 | 0.1258 | 0.1105 | 0.0052 | 0.0015 | 0.0085 |
| 5.41 to 6.19 | 0.1977 | 0.1837 | 0.0084 | 0.0026 | 0.0030 |
| 6.19 to 6.96 | 0.1262 | 0.1175 | 0.0032 | 0.0025 | 0.0029 |
| 6.96 to 7.73 | 0.0500 | 0.0471 | 0.0019 | 0.0007 | 0.0003 |
| 7.73 to 8.51 | 0.2163 | 0.1894 | 0.0045 | 0.0212 | 0.0012 |
| 8.51 to 9.28 | 0.2156 | 0.1816 | 0.0085 | 0.0234 | 0.0022 |
| 9.28 to 10.05 | 0.1492 | 0.1276 | 0.0111 | 0.0085 | 0.0020 |
| 10.05 to 10.82 | 0.1439 | 0.1262 | 0.0131 | 0.0019 | 0.0026 |
| 10.82 to 11.60 | 0.0579 | 0.0499 | 0.0067 | 0.0006 | 0.0008 |
| 11.60 to 12.37 | 0.0525 | 0.0446 | 0.0067 | 0.0002 | 0.0010 |
| 12.37 to 13.14 | 0.0411 | 0.0394 | 0.0003 | 0.0001 | 0.0013 |
| 13.14 to 13.92 | 0.0484 | 0.0440 | 0.0035 | 0.0001 | 0.0009 |
| 13.92 to 14.69 | 0.0250 | 0.0239 | 0.0009 | 0.0001 | 0.0001 |
| 14.69 to 15.46 | 0.0250 | 0.0239 | 0.0009 | 0.0001 | 0.0001 |
| 15.46 to 16.24 | 0.0745 | 0.0710 | 0.0017 | 0.0017 | 0.0001 |
| 16.24 to 17.01 | 0.0576 | 0.0553 | 0.0009 | 0.0012 | 0.0001 |
| 17.01 to 17.78 | 0.0461 | 0.0413 | 0.0034 | 0.0014 | 0.0001 |
| 17.78 to 18.56 | 0.0698 | 0.0604 | 0.0036 | 0.0058 | 0.0001 |
| 18.56 to 19.33 | 0.0724 | 0.0644 | 0.0024 | 0.0055 | 0.0001 |
| 19.33 to 20.10 | 0.0759 | 0.0667 | 0.0036 | 0.0054 | 0.0001 |
| 20.10 to 20.88 | 0.0538 | 0.0490 | 0.0017 | 0.0030 | 0.0001 |
| 20.88 to 21.65 | 0.0501 | 0.0419 | 0.0001 | 0.0081 | 0.0000 |
| 21.65 to 22.42 | 0.0592 | 0.0486 | 0.0006 | 0.0100 | 0.0000 |
| 22.42 to 23.20 | 0.0656 | 0.0510 | 0.0106 | 0.0040 | 0.0000 |

#### Heat capacity and entropy

With x = hν/kT, a mode adds k·x²eˣ/(eˣ − 1)² to the heat capacity, k[x/(eˣ − 1) − ln(1 − e⁻ˣ)] to the entropy, and hν/2 + kT ln(1 − e⁻ˣ) to the free energy. These are averaged over the mesh, and given per atom. The mean square frequency is 120.80 THz², which corresponds to a Debye temperature of (h/k)·√(5⟨ν²⟩/3) = 681 K.

| T (K) | Free energy (meV) | Energy (meV) | Entropy (k) | Cv (k) | Cv (J/(g K)) |
| --- | --- | --- | --- | --- | --- |
| 0 | 56.16 | 56.16 | 0.0000 | 0.0000 | 0.0000 |
| 30 | 56.02 | 56.45 | 0.1651 | 0.3181 | 0.0606 |
| 40 | 55.83 | 56.79 | 0.2781 | 0.4736 | 0.0902 |
| 50 | 55.54 | 57.26 | 0.3998 | 0.6210 | 0.1183 |
| 75 | 54.34 | 58.97 | 0.7170 | 0.9602 | 0.1830 |
| 100 | 52.45 | 61.37 | 1.0350 | 1.2568 | 0.2395 |
| 125 | 49.89 | 64.35 | 1.3432 | 1.5078 | 0.2873 |
| 150 | 46.67 | 67.84 | 1.6373 | 1.7180 | 0.3273 |
| 200 | 38.43 | 75.98 | 2.1786 | 2.0424 | 0.3892 |
| 250 | 27.98 | 85.30 | 2.6605 | 2.2718 | 0.4329 |
| 300 | 15.58 | 95.46 | 3.0899 | 2.4352 | 0.4640 |
| 350 | 1.42 | 106.22 | 3.4747 | 2.5531 | 0.4865 |
| 400 | −14.31 | 117.42 | 3.8215 | 2.6396 | 0.5030 |
| 450 | −31.46 | 128.93 | 4.1363 | 2.7043 | 0.5153 |
| 500 | −49.91 | 140.70 | 4.4239 | 2.7537 | 0.5247 |
| 600 | −90.29 | 164.75 | 4.9325 | 2.8222 | 0.5377 |
| 700 | −134.72 | 189.27 | 5.3711 | 2.8660 | 0.5461 |
| 800 | −182.70 | 214.10 | 5.7558 | 2.8956 | 0.5517 |
| 900 | −233.80 | 239.15 | 6.0982 | 2.9164 | 0.5557 |
| 1000 | −287.70 | 264.35 | 6.4063 | 2.9315 | 0.5586 |

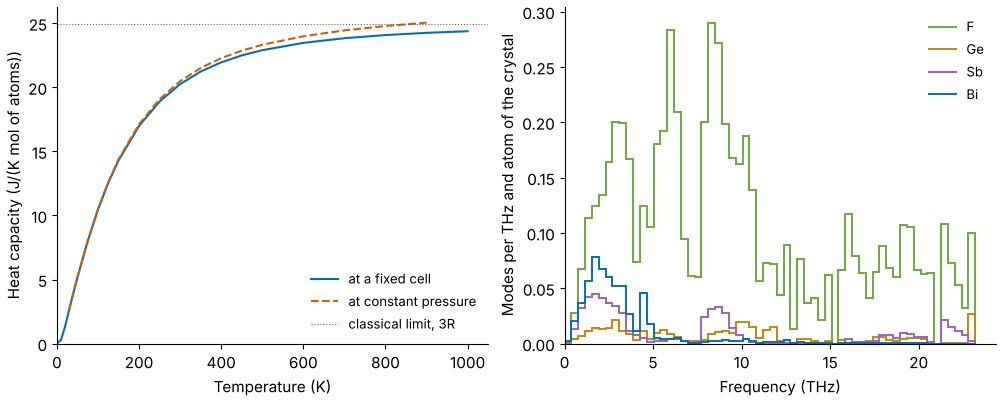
The lattice's heat capacity in F3 (left), and the density of the phonons from which it comes, divided among the elements by their shares of each mode's kinetic energy (right). The curve at constant pressure ends before the strain from warming passes 1.7% in the mean or 3% in one direction.

#### Stiffness

The cell was strained by ±0.6% in each of the six Voigt directions, with shears as engineering strains, and its atoms were relaxed each time. x, y and z are the Cartesian axes in which the conventional cell's unit vectors are a = (1.000, 0.000, 0.000), b = (0.426, 0.905, 0.000), c = (0.404, 0.050, 0.913). Stresses are in GPa, and positive in tension.

| Strain | xx | yy | zz | yz | xz | xy | Energy (meV/atom) | Largest shift (Å) |
| --- | --- | --- | --- | --- | --- | --- | --- | --- |
| +xx | 0.327 | 0.081 | 0.082 | 0.000 | 0.000 | 0.027 | 0.094 | 0.032 |
| −xx | −0.346 | −0.086 | −0.088 | 0.001 | −0.001 | −0.028 | 0.096 | 0.033 |
| +yy | 0.082 | 0.245 | 0.101 | −0.027 | −0.013 | −0.029 | 0.070 | 0.028 |
| −yy | −0.086 | −0.265 | −0.111 | 0.032 | 0.013 | 0.026 | 0.074 | 0.028 |
| +zz | 0.082 | 0.103 | 0.257 | 0.047 | −0.001 | −0.015 | 0.071 | 0.050 |
| −zz | −0.088 | −0.109 | −0.265 | −0.052 | 0.003 | 0.015 | 0.073 | 0.051 |
| +yz | 0.000 | −0.031 | 0.047 | 0.095 | −0.010 | 0.000 | 0.028 | 0.020 |
| −yz | 0.001 | 0.029 | −0.052 | −0.093 | 0.010 | −0.003 | 0.028 | 0.021 |
| +xz | 0.002 | −0.013 | −0.004 | −0.010 | 0.091 | −0.003 | 0.027 | 0.018 |
| −xz | 0.000 | 0.013 | 0.001 | 0.010 | −0.091 | 0.001 | 0.027 | 0.018 |
| +xy | 0.028 | −0.028 | −0.016 | 0.002 | −0.002 | 0.090 | 0.026 | 0.024 |
| −xy | −0.027 | 0.027 | 0.014 | −0.001 | 0.002 | −0.091 | 0.027 | 0.024 |

Each column of the stiffness is the difference between two such stresses over 0.012. So C₁₁ = (0.327 − (−0.346))/0.012 = 56.1 GPa. Making the matrix symmetric and giving it the relaxed structure's symmetry changes no entry by more than 0.1 GPa.

| C (GPa) | xx | yy | zz | yz | xz | xy |
| --- | --- | --- | --- | --- | --- | --- |
| xx | 56.1 | 13.9 | 14.2 | −0.1 | 0.1 | 4.6 |
| yy | 13.9 | 42.5 | 17.7 | −5.0 | −2.2 | −4.6 |
| zz | 14.2 | 17.7 | 43.5 | 8.2 | −0.4 | −2.5 |
| yz | −0.1 | −5.0 | 8.2 | 15.7 | −1.7 | 0.2 |
| xz | 0.1 | −2.2 | −0.4 | −1.7 | 15.2 | −0.3 |
| xy | 4.6 | −4.6 | −2.5 | 0.2 | −0.3 | 15.1 |

Its least eigenvalue is 9.2 GPa, so it resists every strain. Its inverse is the compliance S, and one over the sum of S's upper left nine entries is the static bulk modulus under even pressure, 25.5 GPa.

#### Grüneisen parameters

The force constants were calculated again in each of the twelve strained cells. A mode with eigenvector e and angular frequency ω then has γᵢ = −⟨e|∂D/∂εᵢ|e⟩/(2ω²) = −∂ln ω/∂εᵢ, where D is the dynamical matrix, and its volume parameter is the mean of γ along x, y and z. The optical modes at Γ are these. Modes within 0.005 THz share their mean. No separate long-range electric term is added to the phonons, so the splitting of longitudinal from transverse optical modes is missing at Γ and rough near it.

| Mode | THz | Mostly | γ xx | γ yy | γ zz | γ volume |
| --- | --- | --- | --- | --- | --- | --- |
| 4 | 1.20 | F 52% | 4.09 | 0.94 | 0.66 | 1.90 |
| 5 | 1.31 | F 73% | 4.74 | 1.45 | 0.50 | 2.23 |
| 6 | 1.35 | F 56% | 2.38 | 0.21 | 0.34 | 0.97 |
| 7 | 1.50 | F 53% | 2.90 | 2.33 | −0.05 | 1.73 |
| 8 | 1.59 | Bi 56% | 1.24 | 1.18 | 0.56 | 0.99 |
| 9 | 1.70 | F 61% | 2.51 | 0.63 | 1.36 | 1.50 |
| 10 | 1.78 | F 45% | 1.16 | 0.55 | 0.01 | 0.57 |
| 11 | 1.86 | Bi 52% | 0.51 | 1.84 | 0.92 | 1.09 |
| 12 | 2.02 | F 57% | 1.67 | 1.76 | 2.45 | 1.96 |
| 13 | 2.12 | F 47% | 2.56 | 1.38 | 1.11 | 1.69 |
| 14 | 2.15 | F 64% | 1.19 | 1.47 | 1.38 | 1.35 |
| 15 | 2.31 | F 53% | 1.20 | 1.52 | 1.07 | 1.27 |
| 16 | 2.37 | F 54% | −1.22 | 1.20 | 1.82 | 0.60 |
| 17 | 2.43 | F 55% | 1.63 | 1.73 | 2.32 | 1.90 |
| 18 | 2.52 | F 59% | 1.08 | 1.43 | 2.03 | 1.51 |
| 19 | 2.60 | F 66% | 1.53 | 0.97 | 1.91 | 1.47 |
| 20 | 2.70 | F 73% | 2.09 | 1.26 | 0.48 | 1.28 |
| 21 | 2.81 | F 57% | 1.57 | 1.08 | 1.35 | 1.34 |
| 22 | 2.84 | F 54% | 1.68 | 1.00 | 0.59 | 1.09 |
| 23 | 2.99 | F 65% | 1.31 | 1.42 | 1.53 | 1.42 |
| 24 | 3.07 | F 77% | 1.88 | 0.90 | 1.32 | 1.36 |
| 25 | 3.14 | F 71% | 0.97 | 1.84 | 0.66 | 1.16 |
| 26 | 3.19 | F 66% | 1.99 | 1.00 | 0.85 | 1.28 |
| 27 | 3.22 | F 53% | 0.50 | 0.89 | 1.31 | 0.90 |
| 28 | 3.33 | F 73% | 1.51 | 1.26 | 0.74 | 1.17 |
| 29 | 3.45 | F 76% | 1.79 | 0.99 | 0.35 | 1.04 |
| 30 | 3.50 | F 86% | 1.39 | 1.12 | 1.37 | 1.29 |
| 31 | 3.68 | F 79% | 0.78 | 0.52 | 0.05 | 0.45 |
| 32 | 3.81 | F 88% | 1.78 | 2.58 | 1.55 | 1.97 |
| 33 | 4.08 | F 70% | 1.51 | 0.69 | 0.10 | 0.77 |
| 34 | 4.24 | F 67% | 0.54 | 0.98 | 1.19 | 0.91 |
| 35 | 4.30 | F 62% | 0.65 | 1.20 | 0.48 | 0.78 |
| 36 | 4.42 | F 67% | 0.27 | 0.83 | 0.22 | 0.44 |
| 37 | 4.73 | F 89% | 0.39 | 0.47 | 1.01 | 0.62 |
| 38 | 4.94 | F 92% | 0.74 | 0.41 | 0.38 | 0.51 |
| 39 | 5.17 | F 92% | 0.17 | 0.08 | 0.06 | 0.11 |
| 40 | 5.28 | F 88% | 0.04 | 0.16 | −0.03 | 0.06 |
| 41 | 5.34 | F 95% | 0.47 | 0.19 | −0.13 | 0.18 |
| 42 | 5.36 | F 93% | 0.55 | 0.79 | 0.44 | 0.59 |
| 43 | 5.55 | F 79% | 0.48 | 0.27 | 0.31 | 0.35 |
| 44 | 5.63 | F 98% | 0.73 | 0.32 | 1.09 | 0.71 |
| 45 | 5.83 | F 95% | 0.66 | −0.01 | 0.47 | 0.37 |
| 46 | 5.95 | F 95% | 0.85 | 0.77 | 0.56 | 0.73 |
| 47 | 5.97 | F 98% | 0.47 | 0.58 | 0.49 | 0.51 |
| 48 | 6.01 | F 95% | 0.55 | 0.26 | 0.52 | 0.44 |
| 49 | 6.07 | F 92% | 0.58 | −0.07 | 0.75 | 0.42 |
| 50 | 6.13 | F 93% | 0.53 | 0.34 | 0.60 | 0.49 |
| 51 | 6.31 | F 95% | 0.36 | 0.15 | 0.65 | 0.38 |
| 52 | 6.42 | F 91% | 0.67 | 0.30 | 0.97 | 0.65 |
| 53 | 6.54 | F 95% | 0.69 | 0.30 | 0.98 | 0.66 |
| 54 | 6.86 | F 93% | 0.74 | 0.60 | 1.14 | 0.83 |
| 55 | 6.99 | F 94% | 0.19 | 0.53 | 0.54 | 0.42 |
| 56 | 7.56 | F 92% | 0.05 | 0.27 | 0.77 | 0.36 |
| 57 | 7.89 | F 86% | −0.01 | 0.00 | −0.06 | −0.02 |
| 58 | 7.92 | F 86% | 0.02 | 0.11 | −0.03 | 0.03 |
| 59 | 8.03 | F 88% | 0.02 | 0.05 | −0.15 | −0.03 |
| 60 | 8.15 | F 90% | 0.32 | 0.17 | 0.14 | 0.21 |
| 61 | 8.17 | F 86% | 0.16 | 0.17 | 0.06 | 0.13 |
| 62 | 8.26 | F 88% | 0.25 | 0.21 | 0.37 | 0.28 |
| 63 | 8.30 | F 83% | 0.22 | 0.09 | 0.08 | 0.13 |
| 64 | 8.35 | F 84% | 0.30 | 0.25 | 0.31 | 0.29 |
| 65 | 8.43 | F 92% | 0.21 | 0.22 | −0.05 | 0.13 |
| 66 | 8.56 | F 84% | 0.33 | 0.16 | 0.03 | 0.17 |
| 67 | 8.59 | F 85% | 0.30 | 0.19 | 0.09 | 0.19 |
| 68 | 8.65 | F 85% | 0.18 | 0.12 | 0.19 | 0.17 |
| 69 | 8.79 | F 80% | 0.37 | 0.21 | 0.20 | 0.26 |
| 70 | 8.80 | F 85% | 0.24 | 0.30 | 0.15 | 0.23 |
| 71 | 8.96 | F 87% | 0.41 | 0.17 | 0.20 | 0.26 |
| 72 | 9.01 | F 84% | 0.37 | 0.23 | 0.29 | 0.30 |
| 73 | 9.10 | F 82% | 0.51 | 0.22 | 0.37 | 0.37 |
| 74 | 9.24 | F 80% | 0.48 | 0.22 | 0.42 | 0.37 |
| 75 | 9.44 | F 92% | 0.59 | 0.43 | 0.30 | 0.44 |
| 76 | 9.46 | F 84% | 0.22 | 0.47 | 0.23 | 0.31 |
| 77 | 9.53 | F 84% | 0.36 | 0.39 | −0.15 | 0.20 |
| 78 | 9.73 | F 89% | −0.01 | 0.32 | −0.33 | 0.00 |
| 79 | 9.81 | F 81% | 0.32 | 0.41 | 0.25 | 0.33 |
| 80 | 10.07 | F 90% | 0.34 | 0.13 | 0.44 | 0.30 |
| 81 | 10.12 | F 95% | 0.11 | 0.26 | −0.06 | 0.10 |
| 82 | 10.31 | F 83% | 0.36 | 0.13 | 0.24 | 0.24 |
| 83 | 10.46 | F 82% | 0.81 | 0.37 | 0.16 | 0.44 |
| 84 | 10.59 | F 79% | 0.42 | 0.33 | 0.35 | 0.37 |
| 85 | 10.64 | F 96% | 0.15 | 0.32 | 0.10 | 0.19 |
| 86 | 10.99 | F 89% | 0.05 | 0.51 | 0.28 | 0.28 |
| 87 | 11.21 | F 93% | 0.59 | 0.60 | 0.07 | 0.42 |
| 88 | 11.49 | F 75% | 0.31 | 0.32 | 0.50 | 0.38 |
| 89 | 11.89 | F 82% | 0.07 | −0.02 | 0.70 | 0.25 |
| 90 | 12.32 | F 97% | 0.06 | −0.44 | −0.73 | −0.37 |
| 91 | 12.68 | F 95% | 0.88 | 0.49 | 0.09 | 0.49 |
| 92 | 13.23 | F 97% | 1.14 | 0.54 | 0.07 | 0.58 |
| 93 | 13.55 | F 89% | 0.80 | 0.36 | 0.69 | 0.62 |
| 94 | 14.02 | F 92% | 0.54 | 0.52 | 0.61 | 0.56 |
| 95 | 14.98 | F 96% | 0.39 | 0.40 | 0.15 | 0.31 |
| 96 | 15.60 | F 94% | 0.61 | 0.01 | 0.75 | 0.46 |
| 97 | 15.97 | F 95% | −0.17 | 0.43 | −0.20 | 0.02 |
| 98 | 16.09 | F 97% | 0.36 | 0.21 | 0.37 | 0.31 |
| 99 | 16.35 | F 96% | 0.71 | 0.36 | 0.47 | 0.51 |
| 100 | 16.85 | F 95% | 0.21 | 0.45 | 0.37 | 0.34 |
| 101 | 17.19 | F 90% | 0.48 | 0.29 | 0.22 | 0.33 |
| 102 | 17.44 | F 87% | 0.24 | 0.28 | 0.50 | 0.34 |
| 103 | 17.75 | F 94% | 0.22 | 0.23 | 0.40 | 0.28 |
| 104 | 18.08 | F 82% | 0.48 | 0.10 | 0.05 | 0.21 |
| 105 | 18.22 | F 83% | 0.39 | 0.37 | 0.43 | 0.40 |
| 106 | 18.79 | F 91% | 0.11 | 0.40 | 0.20 | 0.24 |
| 107 | 19.12 | F 90% | 0.34 | 0.28 | 0.41 | 0.35 |
| 108 | 19.22 | F 88% | 0.17 | 0.08 | 0.23 | 0.16 |
| 109 | 19.42 | F 85% | 0.36 | 0.06 | 0.13 | 0.18 |
| 110 | 19.49 | F 86% | 0.28 | 0.04 | 0.33 | 0.22 |
| 111 | 19.64 | F 87% | 0.23 | 0.32 | 0.53 | 0.36 |
| 112 | 19.85 | F 93% | 0.05 | 0.16 | 0.28 | 0.16 |
| 113 | 20.51 | F 99% | 0.07 | 0.07 | 0.11 | 0.08 |
| 114 | 21.44 | F 84% | −0.02 | −0.01 | 0.00 | −0.01 |
| 115 | 21.53 | F 85% | 0.09 | 0.11 | 0.15 | 0.12 |
| 116 | 21.65 | F 82% | 0.03 | −0.01 | 0.03 | 0.02 |
| 117 | 22.02 | F 84% | 0.05 | 0.27 | 0.21 | 0.18 |
| 118 | 22.38 | F 78% | −0.08 | 0.04 | −0.05 | −0.03 |
| 119 | 22.81 | F 79% | 0.12 | 0.01 | −0.08 | 0.01 |
| 120 | 23.03 | F 78% | 0.20 | 0.29 | 0.49 | 0.32 |

Over the whole mesh, with the branches numbered by frequency at each wave vector:

| Branch | Range (THz) | Mean γ | Its standard deviation | Heat capacity at 300 K (k) | Mostly |
| --- | --- | --- | --- | --- | --- |
| 1 | 0.33i to 0.87 | −0.64 | 1.87 | 0.957 | F 45% |
| 2 | 0.09 to 1.06 | 1.04 | 0.77 | 0.993 | F 44% |
| 3 | 0.28 to 1.15 | 1.41 | 0.62 | 0.998 | F 46% |
| 4 | 1.02 to 1.29 | 1.34 | 0.64 | 0.997 | F 52% |
| 5 | 1.19 to 1.40 | 1.63 | 0.52 | 0.996 | F 51% |
| 6 | 1.30 to 1.51 | 1.49 | 0.50 | 0.996 | F 50% |
| 7 | 1.40 to 1.61 | 1.28 | 0.42 | 0.995 | F 48% |
| 8 | 1.50 to 1.73 | 1.37 | 0.41 | 0.994 | F 45% |
| 9 | 1.60 to 1.80 | 1.49 | 0.38 | 0.994 | F 46% |
| 10 | 1.74 to 1.91 | 1.42 | 0.42 | 0.993 | F 50% |
| 11 | 1.81 to 1.97 | 1.23 | 0.35 | 0.992 | F 50% |
| 12 | 1.93 to 2.08 | 1.41 | 0.27 | 0.992 | F 53% |
| 13 | 2.00 to 2.15 | 1.41 | 0.23 | 0.991 | F 52% |
| 14 | 2.10 to 2.24 | 1.36 | 0.26 | 0.990 | F 50% |
| 15 | 2.21 to 2.38 | 1.14 | 0.18 | 0.989 | F 55% |
| 16 | 2.30 to 2.44 | 1.27 | 0.18 | 0.988 | F 53% |
| 17 | 2.39 to 2.53 | 1.26 | 0.23 | 0.987 | F 58% |
| 18 | 2.51 to 2.66 | 1.14 | 0.28 | 0.986 | F 63% |
| 19 | 2.57 to 2.73 | 1.16 | 0.26 | 0.985 | F 65% |
| 20 | 2.67 to 2.82 | 1.14 | 0.30 | 0.984 | F 70% |
| 21 | 2.75 to 2.89 | 0.97 | 0.30 | 0.983 | F 63% |
| 22 | 2.84 to 2.99 | 1.06 | 0.31 | 0.982 | F 64% |
| 23 | 2.93 to 3.07 | 1.09 | 0.28 | 0.981 | F 64% |
| 24 | 2.97 to 3.16 | 1.15 | 0.21 | 0.980 | F 65% |
| 25 | 3.08 to 3.22 | 1.18 | 0.17 | 0.979 | F 65% |
| 26 | 3.17 to 3.32 | 1.11 | 0.24 | 0.978 | F 74% |
| 27 | 3.24 to 3.40 | 1.11 | 0.23 | 0.977 | F 64% |
| 28 | 3.33 to 3.47 | 1.18 | 0.19 | 0.976 | F 72% |
| 29 | 3.42 to 3.55 | 1.24 | 0.20 | 0.974 | F 73% |
| 30 | 3.49 to 3.68 | 1.21 | 0.14 | 0.973 | F 75% |
| 31 | 3.67 to 3.83 | 0.96 | 0.39 | 0.971 | F 79% |
| 32 | 3.79 to 3.95 | 1.32 | 0.38 | 0.969 | F 83% |
| 33 | 4.08 to 4.22 | 1.15 | 0.16 | 0.964 | F 77% |
| 34 | 4.22 to 4.35 | 0.90 | 0.19 | 0.962 | F 73% |
| 35 | 4.31 to 4.47 | 0.75 | 0.21 | 0.960 | F 68% |
| 36 | 4.40 to 4.63 | 0.60 | 0.13 | 0.957 | F 59% |
| 37 | 4.63 to 4.81 | 0.47 | 0.10 | 0.954 | F 82% |
| 38 | 4.79 to 4.97 | 0.39 | 0.06 | 0.951 | F 82% |
| 39 | 5.08 to 5.23 | 0.30 | 0.08 | 0.945 | F 93% |
| 40 | 5.19 to 5.32 | 0.29 | 0.10 | 0.943 | F 91% |
| 41 | 5.30 to 5.44 | 0.34 | 0.12 | 0.941 | F 90% |
| 42 | 5.37 to 5.54 | 0.44 | 0.14 | 0.939 | F 92% |
| 43 | 5.50 to 5.68 | 0.35 | 0.13 | 0.936 | F 86% |
| 44 | 5.61 to 5.77 | 0.61 | 0.07 | 0.934 | F 94% |
| 45 | 5.75 to 5.87 | 0.48 | 0.08 | 0.931 | F 94% |
| 46 | 5.85 to 5.98 | 0.47 | 0.08 | 0.928 | F 96% |
| 47 | 5.97 to 6.05 | 0.48 | 0.07 | 0.926 | F 96% |
| 48 | 6.00 to 6.14 | 0.43 | 0.08 | 0.925 | F 93% |
| 49 | 6.07 to 6.20 | 0.52 | 0.09 | 0.923 | F 93% |
| 50 | 6.14 to 6.32 | 0.46 | 0.09 | 0.920 | F 93% |
| 51 | 6.28 to 6.45 | 0.50 | 0.15 | 0.918 | F 93% |
| 52 | 6.41 to 6.51 | 0.59 | 0.11 | 0.916 | F 93% |
| 53 | 6.47 to 6.66 | 0.66 | 0.13 | 0.913 | F 92% |
| 54 | 6.64 to 6.89 | 0.80 | 0.10 | 0.908 | F 95% |
| 55 | 6.98 to 7.09 | 0.44 | 0.03 | 0.901 | F 95% |
| 56 | 7.52 to 7.60 | 0.39 | 0.03 | 0.886 | F 94% |
| 57 | 7.87 to 7.97 | 0.00 | 0.04 | 0.877 | F 87% |
| 58 | 7.93 to 8.02 | 0.05 | 0.05 | 0.875 | F 90% |
| 59 | 8.02 to 8.09 | 0.13 | 0.07 | 0.873 | F 87% |
| 60 | 8.06 to 8.18 | 0.15 | 0.04 | 0.871 | F 87% |
| 61 | 8.12 to 8.25 | 0.22 | 0.06 | 0.869 | F 90% |
| 62 | 8.25 to 8.36 | 0.14 | 0.03 | 0.865 | F 87% |
| 63 | 8.30 to 8.46 | 0.19 | 0.04 | 0.863 | F 86% |
| 64 | 8.36 to 8.49 | 0.17 | 0.04 | 0.861 | F 88% |
| 65 | 8.43 to 8.55 | 0.18 | 0.04 | 0.859 | F 88% |
| 66 | 8.51 to 8.61 | 0.20 | 0.04 | 0.857 | F 85% |
| 67 | 8.60 to 8.70 | 0.20 | 0.04 | 0.855 | F 88% |
| 68 | 8.65 to 8.78 | 0.23 | 0.04 | 0.852 | F 84% |
| 69 | 8.76 to 8.87 | 0.24 | 0.04 | 0.850 | F 84% |
| 70 | 8.80 to 8.95 | 0.24 | 0.04 | 0.847 | F 84% |
| 71 | 8.94 to 9.04 | 0.27 | 0.04 | 0.844 | F 82% |
| 72 | 8.99 to 9.12 | 0.31 | 0.06 | 0.842 | F 83% |
| 73 | 9.10 to 9.22 | 0.33 | 0.04 | 0.839 | F 82% |
| 74 | 9.22 to 9.39 | 0.36 | 0.10 | 0.834 | F 85% |
| 75 | 9.31 to 9.45 | 0.37 | 0.12 | 0.831 | F 87% |
| 76 | 9.41 to 9.62 | 0.32 | 0.10 | 0.828 | F 87% |
| 77 | 9.54 to 9.76 | 0.17 | 0.05 | 0.822 | F 85% |
| 78 | 9.72 to 9.87 | 0.25 | 0.05 | 0.818 | F 83% |
| 79 | 9.82 to 10.01 | 0.22 | 0.04 | 0.814 | F 86% |
| 80 | 9.99 to 10.17 | 0.18 | 0.04 | 0.809 | F 90% |
| 81 | 10.10 to 10.29 | 0.23 | 0.05 | 0.806 | F 88% |
| 82 | 10.24 to 10.45 | 0.37 | 0.08 | 0.800 | F 84% |
| 83 | 10.34 to 10.57 | 0.37 | 0.06 | 0.797 | F 86% |
| 84 | 10.58 to 10.66 | 0.28 | 0.05 | 0.790 | F 88% |
| 85 | 10.64 to 10.82 | 0.29 | 0.04 | 0.788 | F 90% |
| 86 | 10.99 to 11.25 | 0.36 | 0.05 | 0.774 | F 90% |
| 87 | 11.19 to 11.50 | 0.39 | 0.04 | 0.767 | F 86% |
| 88 | 11.50 to 11.74 | 0.25 | 0.05 | 0.755 | F 77% |
| 89 | 11.76 to 12.15 | 0.24 | 0.04 | 0.744 | F 85% |
| 90 | 12.32 to 12.44 | −0.29 | 0.05 | 0.729 | F 97% |
| 91 | 12.63 to 12.84 | 0.54 | 0.06 | 0.717 | F 95% |
| 92 | 13.11 to 13.51 | 0.53 | 0.08 | 0.696 | F 95% |
| 93 | 13.46 to 13.74 | 0.58 | 0.04 | 0.686 | F 87% |
| 94 | 14.00 to 14.40 | 0.50 | 0.02 | 0.660 | F 96% |
| 95 | 14.86 to 15.06 | 0.30 | 0.01 | 0.634 | F 96% |
| 96 | 15.51 to 15.74 | 0.49 | 0.02 | 0.609 | F 94% |
| 97 | 15.81 to 15.99 | 0.09 | 0.08 | 0.597 | F 96% |
| 98 | 16.03 to 16.26 | 0.28 | 0.10 | 0.591 | F 96% |
| 99 | 16.22 to 16.63 | 0.42 | 0.06 | 0.580 | F 97% |
| 100 | 16.53 to 16.94 | 0.31 | 0.05 | 0.570 | F 96% |
| 101 | 16.78 to 17.41 | 0.30 | 0.04 | 0.555 | F 92% |
| 102 | 17.46 to 17.73 | 0.33 | 0.02 | 0.537 | F 88% |
| 103 | 17.72 to 17.98 | 0.34 | 0.03 | 0.528 | F 89% |
| 104 | 18.08 to 18.23 | 0.32 | 0.04 | 0.517 | F 84% |
| 105 | 18.24 to 18.64 | 0.27 | 0.03 | 0.506 | F 87% |
| 106 | 18.64 to 18.97 | 0.28 | 0.03 | 0.494 | F 89% |
| 107 | 18.97 to 19.27 | 0.31 | 0.04 | 0.484 | F 88% |
| 108 | 19.20 to 19.39 | 0.25 | 0.04 | 0.478 | F 90% |
| 109 | 19.37 to 19.53 | 0.21 | 0.03 | 0.473 | F 90% |
| 110 | 19.49 to 19.89 | 0.20 | 0.02 | 0.464 | F 87% |
| 111 | 19.68 to 20.31 | 0.22 | 0.04 | 0.454 | F 86% |
| 112 | 19.86 to 20.50 | 0.22 | 0.04 | 0.445 | F 87% |
| 113 | 20.50 to 20.60 | 0.12 | 0.04 | 0.436 | F 97% |
| 114 | 21.44 to 21.53 | 0.01 | 0.01 | 0.406 | F 84% |
| 115 | 21.53 to 21.66 | 0.08 | 0.03 | 0.402 | F 83% |
| 116 | 21.65 to 21.87 | 0.04 | 0.02 | 0.398 | F 82% |
| 117 | 22.01 to 22.19 | 0.17 | 0.02 | 0.388 | F 83% |
| 118 | 22.38 to 22.57 | −0.01 | 0.01 | 0.376 | F 79% |
| 119 | 22.81 to 22.99 | 0.03 | 0.02 | 0.363 | F 78% |
| 120 | 23.03 to 23.19 | 0.30 | 0.02 | 0.357 | F 77% |

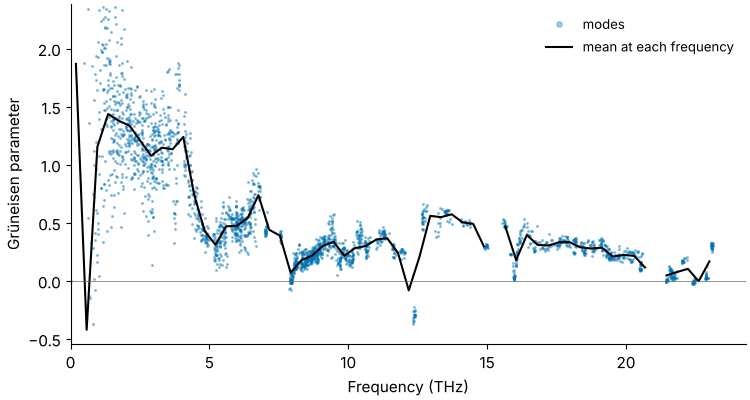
The volume Grüneisen parameters of 2,500 modes of F3 picked at random from the mesh, of which 24 lie outside the plot. A positive one softens as the crystal swells. Modes with a negative one hold 2.6% of the heat capacity at 300 K.

#### Expansion to first order

Warming at a fixed cell builds up a thermal pressure, positive in compression, whose slope with temperature is Σ c·γᵢ/V over the modes, where c is a mode's heat capacity. Letting the cell yield turns that into α = S·Σ c·γ/V. At 300 K, Cv = 2.4352 k per atom and V = 14.795 Å³ per atom, so Cv/V = 2.2726 MPa/K.

| Direction | γ, weighted by heat capacity | Thermal pressure's slope (MPa/K) | α (10⁻⁶/K) |
| --- | --- | --- | --- |
| xx | 0.792 | 1.799 | 25.83 |
| yy | 0.552 | 1.255 | 10.21 |
| zz | 0.509 | 1.157 | 17.38 |
| yz | −0.100 | −0.228 | −20.67 |
| xz | −0.027 | −0.062 | −4.85 |
| xy | −0.047 | −0.107 | −8.79 |

The first three add up to a volume coefficient of 53.4×10⁻⁶/K, and the shears are engineering strains. The tensor's principal values are 1.8, 24.6, 27.0×10⁻⁶/K. Zero-point motion alone swells the static cell by 0.80% in volume. The heat capacity at constant pressure adds T·V·α·C·α, which is 0.0274 k per atom at 300 K.

| T (K) | γ = αBV/Cv | α along a (10⁻⁶/K) | along b | along c | α volume | Volume over the static one (%) | Cp (J/(K mol of atoms)) |
| --- | --- | --- | --- | --- | --- | --- | --- |
| 30 | 1.084 | 9.64 | −2.32 | 3.33 | 12.59 | 0.812 | 2.647 |
| 40 | 1.073 | 12.43 | −1.09 | 4.77 | 18.56 | 0.828 | 3.943 |
| 50 | 1.035 | 14.55 | 0.15 | 6.01 | 23.48 | 0.849 | 5.173 |
| 75 | 0.918 | 18.00 | 2.57 | 8.54 | 32.21 | 0.919 | 8.008 |
| 100 | 0.825 | 20.13 | 4.30 | 10.40 | 37.88 | 1.007 | 10.492 |
| 125 | 0.761 | 21.61 | 5.60 | 11.77 | 41.88 | 1.107 | 12.598 |
| 150 | 0.715 | 22.71 | 6.62 | 12.81 | 44.87 | 1.216 | 14.368 |
| 200 | 0.657 | 24.23 | 8.08 | 14.26 | 49.00 | 1.451 | 17.112 |
| 250 | 0.622 | 25.20 | 9.02 | 15.19 | 51.65 | 1.704 | 19.068 |
| 300 | 0.601 | 25.83 | 9.65 | 15.82 | 53.42 | 1.966 | 20.476 |
| 350 | 0.586 | 26.27 | 10.08 | 16.26 | 54.66 | 2.237 | 21.505 |
| 400 | 0.576 | 26.58 | 10.39 | 16.57 | 55.53 | 2.512 | 22.273 |
| 450 | 0.569 | 26.81 | 10.61 | 16.80 | 56.18 | 2.792 | 22.859 |
| 500 | 0.563 | 26.98 | 10.78 | 16.97 | 56.66 | 3.074 | 23.317 |
| 600 | 0.556 | 27.21 | 11.01 | 17.20 | 57.33 | 3.644 | 23.982 |
| 700 | 0.552 | 27.35 | 11.15 | 17.35 | 57.75 | 4.220 | 24.440 |
| 800 | 0.549 | 27.45 | 11.25 | 17.45 | 58.03 | 4.799 | 24.779 |
| 900 | 0.547 | 27.51 | 11.32 | 17.52 | 58.22 | 5.380 | 25.045 |

Under 30 K the mesh is too coarse for the few modes that count. By 1000 K the strain from warming has passed 1.7% in the mean or 3% in one direction, and a theory of first order gives no value.

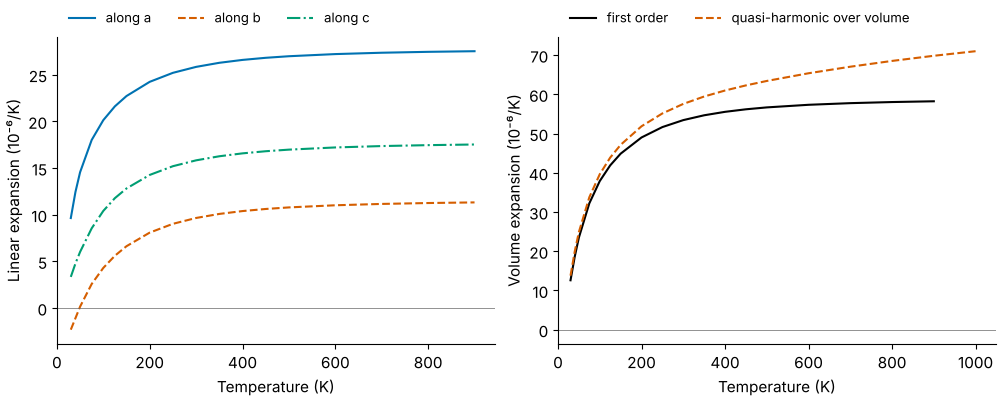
The coefficients of thermal expansion of F3, along the conventional cell's axes to first order (left) and of its volume (right). The first-order curves end before the strain from warming passes 1.7% in the mean or 3% in one direction. The quasi-harmonic curve ends where its least free energy leaves the volumes in the fit, or at 1,000 K.

#### The quasi-harmonic approximation over volume

At each of these volumes the cell's shape and the atoms were relaxed in the static potential, and the phonons were calculated again. Energies are in meV per atom, the static one being measured from the static minimum.

| Change (%) | Volume (Å³/atom) | Static energy | Static pressure (GPa) | Lowest mode (THz) | Mean (THz) | Phonons' free energy at 0 K | 300 K | 600 K | 900 K | In the fit |
| --- | --- | --- | --- | --- | --- | --- | --- | --- | --- | --- |
| −3.5 | 14.277 | 1.60 | 1.041 | 0.36i | 9.171 | 56.89 | 17.27 | −87.19 | −229.25 | yes |
| −2.0 | 14.499 | 0.50 | 0.557 | 0.34i | 9.117 | 56.56 | 16.52 | −88.56 | −231.27 | yes |
| −1.0 | 14.647 | 0.12 | 0.267 | 0.34i | 9.084 | 56.35 | 16.04 | −89.44 | −232.56 | yes |
| 0.0 | 14.795 | 0.00 | 0.000 | 0.34i | 9.052 | 56.16 | 15.58 | −90.29 | −233.80 | yes |
| 1.0 | 14.943 | 0.11 | −0.244 | 0.34i | 9.023 | 55.97 | 15.12 | −91.13 | −235.05 | yes |
| 2.0 | 15.090 | 0.44 | −0.467 | 0.36i | 8.995 | 55.80 | 14.66 | −91.99 | −236.33 | yes |
| 3.5 | 15.312 | 1.30 | −0.759 | 0.40i | 8.957 | 55.56 | 14.01 | −93.22 | −238.13 | yes |
| 5.0 | 15.534 | 2.52 | −1.001 | 0.43i | 8.924 | 55.36 | 13.40 | −94.35 | −239.81 | yes |
| 7.0 | 15.830 | 4.61 | −1.234 | 0.48i | 8.888 | 55.14 | 12.68 | −95.72 | −241.83 | yes |
| 9.5 | 16.200 | 7.57 | −1.313 | 0.52i | 8.864 | 54.99 | 12.11 | −96.78 | −243.37 | no |

Modes that are imaginary or under 0.1 THz are left out of the sums, and take their entropy with them. So the fit uses the longest run of volumes round the static one in which a real lowest mode keeps a third of its frequency, the share that is left out changes by under 0.05%, the cell relaxed, and the results lie on smooth curves.

The static energy is fitted by a third-order Birch–Murnaghan curve, which gives the calculated pressures within 0.03 GPa, and the phonons' free energy by a parabola, which misses it at 300 K by at most 0.020 meV per atom. Their sum F is least at the equilibrium volume. There B = V·∂²F/∂V², α = (∂s/∂V)/B with s the entropy, and Cp = Cv + T·V·B·α².

| T (K) | Volume (Å³/atom) | B (GPa) | α volume (10⁻⁶/K) | The same to first order | Cp (J/(K mol of atoms)) |
| --- | --- | --- | --- | --- | --- |
| 0 | 14.9094 | 25.1 | 0.0 | 0.0 | 0.000 |
| 50 | 14.9176 | 24.9 | 24.9 | 23.5 | 5.213 |
| 75 | 14.9284 | 24.7 | 33.8 | 32.2 | 8.045 |
| 100 | 14.9424 | 24.5 | 39.6 | 37.9 | 10.526 |
| 125 | 14.9579 | 24.2 | 43.9 | 41.9 | 12.631 |
| 150 | 14.9750 | 24.0 | 47.1 | 44.9 | 14.398 |
| 200 | 15.0123 | 23.6 | 51.9 | 49.0 | 17.137 |
| 250 | 15.0523 | 23.1 | 55.1 | 51.6 | 19.088 |
| 300 | 15.0950 | 22.7 | 57.6 | 53.4 | 20.489 |
| 350 | 15.1393 | 22.2 | 59.4 | 54.7 | 21.512 |
| 400 | 15.1847 | 21.8 | 61.0 | 55.5 | 22.274 |
| 450 | 15.2317 | 21.3 | 62.3 | 56.2 | 22.855 |
| 500 | 15.2795 | 20.9 | 63.4 | 56.7 | 23.308 |
| 600 | 15.3785 | 20.1 | 65.4 | 57.3 | 23.963 |
| 700 | 15.4807 | 19.3 | 67.0 | 57.7 | 24.412 |
| 800 | 15.5859 | 18.5 | 68.5 | 58.0 | 24.741 |
| 900 | 15.6939 | 17.8 | 69.8 | 58.2 | 24.996 |
| 1000 | 15.8050 | 17.1 | 71.0 | none | 25.201 |

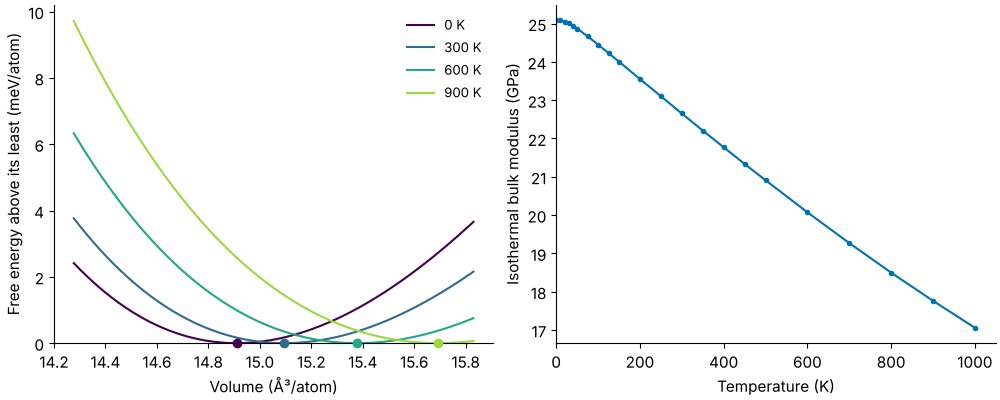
The fitted quasi-harmonic free energy of F3 against volume, each curve measured from its own lowest value, with a dot on each minimum that lies inside the range (left). The bulk modulus is the curvature at the minimum (right).

#### Error bars

The first-order calculation was repeated with a supercell of 1200 atoms, a mesh of 6×6×4 and strains of ±1.0%. Its lowest mode is 0.38i THz. At 300 K the two runs give the following.

| Run | α along a (10⁻⁶/K) | along b | along c | α volume | γ = αBV/Cv | Static B (GPa) | Cp (J/(K mol of atoms)) | Entropy (J/(K mol of atoms)) |
| --- | --- | --- | --- | --- | --- | --- | --- | --- |
| Main | 25.83 | 9.65 | 15.82 | 53.42 | 0.60 | 25.55 | 20.48 | 25.69 |
| Repeated | 25.84 | 10.65 | 16.13 | 54.36 | 0.61 | 25.55 | 20.47 | 25.67 |

The fit over volume was repeated without an outer volume.

| Fit | B (GPa) | α volume (10⁻⁶/K) |
| --- | --- | --- |
| All volumes | 22.65 | 57.55 |
| Without the smallest | 22.86 | 57.23 |
| Without the largest | 22.61 | 58.49 |

| Value | Source | Arithmetic | Change |
| --- | --- | --- | --- |
| Volume expansion, first order (10⁻⁶/K) | supercell, mesh and strain | 54.36 − 53.42 | 0.94 |
| Volume expansion, first order (10⁻⁶/K) | the two theories | 57.55 − 53.42 | 4.13 |
| Volume expansion, quasi-harmonic over volume (10⁻⁶/K) | the two theories | 53.42 − 57.55 | −4.13 |
| Volume expansion, quasi-harmonic over volume (10⁻⁶/K) | the fit's range | 58.49 − 57.55 | 0.94 |
| Grüneisen parameter, αBV/Cv | supercell, mesh and strain | 0.61 − 0.60 | 0.01 |
| Grüneisen parameter, αBV/Cv | the two theories | 4.13 × 0.0112, which is BV/Cv in 10⁶ K | 0.05 |
| Cp (J/(K mol of atoms)) | supercell, mesh and strain | 20.47 − 20.48 | −0.01 |
| Cp (J/(K mol of atoms)) | the expansion's bar | 2 × 4.24/53.42 × 0.23, which is Cp − Cv | 0.04 |
| Vibrational entropy (J/(K mol of atoms)) | supercell, mesh and strain | 25.67 − 25.69 | −0.02 |
| Static bulk modulus (GPa) | supercell, mesh and strain | 25.55 − 25.55 | 0.00 |
| Bulk modulus, quasi-harmonic over volume (GPa) | the fit's range | 22.86 − 22.65 | 0.21 |

A value's bar is the root of the sum of the squares of its changes, and at least one in the last place that is printed.

### The polymorph's values

| At 300 K | Value | Error bar | The bar covers |
| --- | --- | --- | --- |
| Volume expansion, first order (10⁻⁶/K) | 53.4 | ±4.2 | supercell, mesh and strain; the two theories |
| Volume expansion, quasi-harmonic over volume (10⁻⁶/K) | 57.6 | ±4.2 | the two theories; the fit's range |
| Grüneisen parameter, αBV/Cv | 0.60 | ±0.05 | supercell, mesh and strain; the two theories |
| Cp (J/(K mol of atoms)) | 20.48 | ±0.04 | supercell, mesh and strain; the expansion's bar |
| Vibrational entropy (J/(K mol of atoms)) | 25.69 | ±0.02 | supercell, mesh and strain |
| Static bulk modulus (GPa) | 25.5 | ±0.1 | supercell, mesh and strain |
| Bulk modulus, quasi-harmonic over volume (GPa) | 22.7 | ±0.2 | the fit's range |
| Cp (J/(g K)) | 0.469 | ±0.001 | supercell, mesh and strain; the expansion's bar |
| Debye temperature of the hot limit, from the mean square frequency (K) | 681 | not calculated | nothing |

The linear expansion of F3 at 300 K, to first order and in 10⁻⁶/K, is:

| Run | Along a | Along b | Along c | Least principal value | Middle | Greatest |
| --- | --- | --- | --- | --- | --- | --- |
| Main | 25.8 | 9.6 | 15.8 | 1.8 | 24.6 | 27.0 |
| Repeated with other settings | 25.8 | 10.6 | 16.1 | 2.7 | 25.0 | 26.7 |

As a test, six supercells were drawn from the harmonic phonons' own distribution of displacements, with zero-point motion. This is the rms force that the harmonic constants miss in them, as a share of the whole, at the first of 100, 300 and 600 K where it passes 40%. The test's supercell is smaller than the phonons', and has harmonic constants of its own. A large share need not shift an element's mean frequency much.

| T (K) | All atoms of F3 | F | Ge | Sb | Bi |
| --- | --- | --- | --- | --- | --- |
| 600 | 48% | 53% | 42% | 38% | 49% |

No bar covers anharmonicity beyond the quasi-harmonic level or the functional's error. With the force constants interpolated between the supercell's own wave vectors, F3 has imaginary modes down to 0.54i THz, which are left out of any sum that meets them. At q = (0, 1/2, 0) in the conventional cell's reciprocal axes, interpolation gives 0.54i THz, and a supercell that holds that wave vector gives 0.53 THz. So that mode is an artefact of the interpolation. False softness tends to overstate the atoms' thermal motion, and makes other values that hang on the lowest modes less sure. In F3 48% of the rms force at 600 K isn't harmonic, so its values at that temperature and above are rough. No separate long-range electric term is added to the phonons, so the splitting of longitudinal from transverse optical modes is missing at Γ and rough near it. Values above room temperature assume that the phase survives.

The route over volume fits a parabola to the phonons' free energy and entropy. On the same volumes, other polynomials give:

| T (K) | Fit | Volume expansion (10⁻⁶/K) | Bulk modulus (GPa) |
| --- | --- | --- | --- |
| 900 | Parabola, as above | 69.8 | 17.8 |
| 900 | Cubic | 55.4 | 21.6 |
| 900 | Quartic | 46.3 | 25.7 |

So these quasi-harmonic values hang on the fit's order, which no bar covers. The higher orders also follow the noise more, so they don't replace the parabola's.

## Thermal conductivity of the lattice of polymorph F3

The phonons here are calculated in the learned interatomic potential that was used for the structure search.

Phonons carry heat in two ways. Each mode travels as a particle until it is scattered, which gives κ = Σ c·v·v·τ/V from its heat capacity c, group velocity v and lifetime τ. Where branches lie closer together than their widths, heat also passes between them like a wave. That second part, the coherence, comes from the terms of the Green–Kubo formula that join two different branches at one wave vector, each weighted by a Lorentzian of their difference in frequency with the sum of their widths. It is negligible in simple crystals, but its share grows with temperature, and it can dominate in large or soft cells. Both need the modes' widths, and so the cubic part of the energy.

Polymorph F3's values are those of ordering F3-1 (P1, 40 atoms) alone. It stands for 100% of the weight at 300 K, which is its own and that of any other orderings that weren't calculated and are assigned to it. It is periodic, so disorder among the sites isn't included.

### Polymorph F3

The structure (40 atoms in the primitive cell) is at rest in the potential, and its harmonic constants come from a supercell of 2520 atoms.

#### How anharmonic it is

Six supercells were drawn at each temperature from the harmonic phonons' own distribution of displacements, with zero-point motion and without modes under 0.3 THz. The measure is the rms of the force that the harmonic constants miss, over the rms of the whole force. The test's supercell is smaller than the phonons', and has harmonic constants of its own. Perturbation theory is taken here to be rough where that passes 0.4.

| T (K) | All atoms | F | Ge | Sb | Bi |
| --- | --- | --- | --- | --- | --- |
| 100 | 0.213 | 0.213 | 0.218 | 0.204 | 0.262 |
| 300 | 0.342 | 0.368 | 0.281 | 0.307 | 0.330 |
| 600 | 0.485 | 0.528 | 0.425 | 0.375 | 0.489 |

#### Third-order force constants

Each atom of the primitive cell was moved by ±0.03 Å along each axis, together with each atom within 5.46 Å of it, in a supercell of 160 atoms. That took 67,824 supercells. From the force F on a third atom, Φ = −[F(+,+) − F(+,−) − F(−,+) + F(−,−)]/(4h²), where h is the step. The constants were kept for the 42,904 ordered sets of three atoms, the first in the primitive cell, that all lie within that range of one another. They should not depend on the order of the three, and averaging over the orders changed them by 0.25%. They should also sum to zero over any one atom, since moving the whole crystal costs nothing. The cut-off breaks that rule slightly, and restoring it changed them by 0.78%.

#### Widths

A mode decays into two others, or merges with one, at a rate given by the golden rule, and its width is that rate over 2π. The sum runs over a mesh of 120 wave vectors, of which 62 are distinct, with tetrahedra for the conservation of energy. Natural isotopes add a width that doesn't depend on temperature. Widths here are full widths in THz, and a lifetime is τ = 1/(2π × width). These are the optical modes at Γ. The rule fails for a mode that is wider than its frequency, and overstates the isotopes' width in a flat branch. No separate long-range electric term is added to the phonons, so the splitting of longitudinal from transverse optical modes is missing at Γ and rough near it.

| Mode | THz | Width at 100 K | 300 K | 600 K | From isotopes | Lifetime at 300 K (ps) |
| --- | --- | --- | --- | --- | --- | --- |
| 4 | 1.20 | 0.0412 | 0.1319 | 0.2661 | 0.0000 | 1.21 |
| 5 | 1.31 | 0.0485 | 0.1544 | 0.3110 | 0.0000 | 1.03 |
| 6 | 1.35 | 0.0474 | 0.1540 | 0.3112 | 0.0000 | 1.03 |
| 7 | 1.50 | 0.0364 | 0.1202 | 0.2439 | 0.0000 | 1.32 |
| 8 | 1.59 | 0.0352 | 0.1209 | 0.2469 | 0.0000 | 1.32 |
| 9 | 1.70 | 0.0360 | 0.1200 | 0.2437 | 0.0000 | 1.33 |
| 10 | 1.78 | 0.0274 | 0.0923 | 0.1877 | 0.0001 | 1.72 |
| 11 | 1.86 | 0.0329 | 0.1100 | 0.2235 | 0.0000 | 1.45 |
| 12 | 2.02 | 0.0504 | 0.1666 | 0.3379 | 0.0001 | 0.955 |
| 13 | 2.12 | 0.0432 | 0.1424 | 0.2890 | 0.0000 | 1.12 |
| 14 | 2.15 | 0.0534 | 0.1800 | 0.3665 | 0.0000 | 0.884 |
| 15 | 2.31 | 0.0489 | 0.1601 | 0.3245 | 0.0001 | 0.994 |
| 16 | 2.37 | 0.0430 | 0.1457 | 0.2974 | 0.0001 | 1.09 |
| 17 | 2.43 | 0.0504 | 0.1671 | 0.3399 | 0.0000 | 0.952 |
| 18 | 2.52 | 0.0538 | 0.1825 | 0.3724 | 0.0000 | 0.872 |
| 19 | 2.60 | 0.0596 | 0.1934 | 0.3920 | 0.0001 | 0.823 |
| 20 | 2.70 | 0.0625 | 0.2074 | 0.4206 | 0.0001 | 0.767 |
| 21 | 2.81 | 0.0595 | 0.1958 | 0.3978 | 0.0002 | 0.812 |
| 22 | 2.84 | 0.0689 | 0.2403 | 0.4928 | 0.0001 | 0.662 |
| 23 | 2.99 | 0.0695 | 0.2246 | 0.4550 | 0.0004 | 0.707 |
| 24 | 3.07 | 0.0755 | 0.2521 | 0.5121 | 0.0001 | 0.631 |
| 25 | 3.14 | 0.0646 | 0.2203 | 0.4495 | 0.0002 | 0.722 |
| 26 | 3.19 | 0.0657 | 0.2228 | 0.4548 | 0.0001 | 0.714 |
| 27 | 3.22 | 0.0613 | 0.2100 | 0.4290 | 0.0001 | 0.758 |
| 28 | 3.33 | 0.0669 | 0.2222 | 0.4514 | 0.0001 | 0.716 |
| 29 | 3.45 | 0.0736 | 0.2453 | 0.4990 | 0.0000 | 0.649 |
| 30 | 3.50 | 0.0824 | 0.2665 | 0.5402 | 0.0001 | 0.597 |
| 31 | 3.68 | 0.0528 | 0.1806 | 0.3695 | 0.0000 | 0.881 |
| 32 | 3.81 | 0.0927 | 0.3013 | 0.6113 | 0.0000 | 0.528 |
| 33 | 4.08 | 0.0925 | 0.2930 | 0.5917 | 0.0000 | 0.543 |
| 34 | 4.24 | 0.0649 | 0.2220 | 0.4559 | 0.0000 | 0.717 |
| 35 | 4.30 | 0.0704 | 0.2331 | 0.4758 | 0.0001 | 0.682 |
| 36 | 4.42 | 0.0564 | 0.1953 | 0.4007 | 0.0002 | 0.814 |
| 37 | 4.73 | 0.0911 | 0.2918 | 0.5916 | 0.0000 | 0.545 |
| 38 | 4.94 | 0.0854 | 0.2910 | 0.5958 | 0.0000 | 0.547 |
| 39 | 5.17 | 0.0652 | 0.2113 | 0.4299 | 0.0000 | 0.753 |
| 40 | 5.28 | 0.0767 | 0.2539 | 0.5203 | 0.0007 | 0.625 |
| 41 | 5.34 | 0.0826 | 0.2623 | 0.5318 | 0.0002 | 0.606 |
| 42 | 5.36 | 0.0740 | 0.2414 | 0.4909 | 0.0004 | 0.658 |
| 43 | 5.55 | 0.0846 | 0.2861 | 0.5872 | 0.0029 | 0.551 |
| 44 | 5.63 | 0.1016 | 0.3412 | 0.6982 | 0.0000 | 0.466 |
| 45 | 5.83 | 0.0865 | 0.2846 | 0.5815 | 0.0003 | 0.559 |
| 46 | 5.95 | 0.1101 | 0.3433 | 0.6955 | 0.0001 | 0.463 |
| 47 | 5.97 | 0.0739 | 0.2391 | 0.4855 | 0.0000 | 0.666 |
| 48 | 6.01 | 0.0837 | 0.2760 | 0.5632 | 0.0002 | 0.576 |
| 49 | 6.07 | 0.1131 | 0.4151 | 0.8618 | 0.0001 | 0.383 |
| 50 | 6.13 | 0.0716 | 0.2376 | 0.4854 | 0.0001 | 0.670 |
| 51 | 6.31 | 0.0828 | 0.2770 | 0.5672 | 0.0000 | 0.575 |
| 52 | 6.42 | 0.1026 | 0.3468 | 0.7111 | 0.0001 | 0.459 |
| 53 | 6.54 | 0.0988 | 0.3242 | 0.6630 | 0.0000 | 0.491 |
| 54 | 6.86 | 0.1303 | 0.4150 | 0.8437 | 0.0000 | 0.383 |
| 55 | 6.99 | 0.0718 | 0.2367 | 0.4840 | 0.0001 | 0.672 |
| 56 | 7.56 | 0.0780 | 0.2463 | 0.5016 | 0.0016 | 0.642 |
| 57 | 7.89 | 0.0825 | 0.2518 | 0.5091 | 0.0005 | 0.631 |
| 58 | 7.92 | 0.0633 | 0.2006 | 0.4084 | 0.0002 | 0.792 |
| 59 | 8.03 | 0.0979 | 0.3108 | 0.6314 | 0.0003 | 0.512 |
| 60 | 8.15 | 0.0500 | 0.1453 | 0.2937 | 0.0002 | 1.09 |
| 61 | 8.17 | 0.0646 | 0.1913 | 0.3859 | 0.0003 | 0.831 |
| 62 | 8.26 | 0.0638 | 0.1816 | 0.3639 | 0.0000 | 0.876 |
| 63 | 8.30 | 0.0633 | 0.1930 | 0.3912 | 0.0008 | 0.821 |
| 64 | 8.35 | 0.0888 | 0.2663 | 0.5384 | 0.0012 | 0.595 |
| 65 | 8.43 | 0.0860 | 0.2545 | 0.5126 | 0.0002 | 0.625 |
| 66 | 8.56 | 0.0757 | 0.2214 | 0.4466 | 0.0008 | 0.716 |
| 67 | 8.59 | 0.0642 | 0.1842 | 0.3709 | 0.0002 | 0.863 |
| 68 | 8.65 | 0.0764 | 0.2146 | 0.4296 | 0.0009 | 0.739 |
| 69 | 8.79 | 0.0678 | 0.1888 | 0.3789 | 0.0012 | 0.838 |
| 70 | 8.80 | 0.0789 | 0.2189 | 0.4375 | 0.0006 | 0.725 |
| 71 | 8.96 | 0.0724 | 0.2251 | 0.4575 | 0.0002 | 0.706 |
| 72 | 9.01 | 0.1030 | 0.3045 | 0.6154 | 0.0004 | 0.522 |
| 73 | 9.10 | 0.0997 | 0.2748 | 0.5502 | 0.0004 | 0.578 |
| 74 | 9.24 | 0.1216 | 0.3687 | 0.7475 | 0.0004 | 0.431 |
| 75 | 9.44 | 0.1560 | 0.4310 | 0.8619 | 0.0002 | 0.369 |
| 76 | 9.46 | 0.0801 | 0.2294 | 0.4627 | 0.0003 | 0.693 |
| 77 | 9.53 | 0.1547 | 0.4237 | 0.8464 | 0.0004 | 0.375 |
| 78 | 9.73 | 0.1146 | 0.3355 | 0.6764 | 0.0001 | 0.474 |
| 79 | 9.81 | 0.0884 | 0.2586 | 0.5230 | 0.0092 | 0.594 |
| 80 | 10.07 | 0.1265 | 0.3572 | 0.7179 | 0.0018 | 0.443 |
| 81 | 10.12 | 0.1136 | 0.3125 | 0.6241 | 0.0002 | 0.509 |
| 82 | 10.31 | 0.1099 | 0.3011 | 0.6016 | 0.0035 | 0.523 |
| 83 | 10.46 | 0.1250 | 0.3531 | 0.7088 | 0.0033 | 0.447 |
| 84 | 10.59 | 0.0886 | 0.2676 | 0.5425 | 0.0010 | 0.592 |
| 85 | 10.64 | 0.0903 | 0.2378 | 0.4730 | 0.0020 | 0.664 |
| 86 | 10.99 | 0.2278 | 0.5810 | 1.1477 | 0.0000 | 0.274 |
| 87 | 11.21 | 0.2858 | 0.7487 | 1.4831 | 0.0002 | 0.213 |
| 88 | 11.49 | 0.1553 | 0.4321 | 0.8684 | 0.0003 | 0.368 |
| 89 | 11.89 | 0.1959 | 0.4802 | 0.9430 | 0.0056 | 0.328 |
| 90 | 12.32 | 0.3097 | 0.7204 | 1.3958 | 0.0000 | 0.221 |
| 91 | 12.68 | 0.3242 | 0.7289 | 1.4095 | 0.0000 | 0.218 |
| 92 | 13.23 | 0.2915 | 0.6999 | 1.3732 | 0.0002 | 0.227 |
| 93 | 13.55 | 0.2809 | 0.7016 | 1.3857 | 0.0190 | 0.221 |
| 94 | 14.02 | 0.3222 | 0.7724 | 1.5181 | 0.0002 | 0.206 |
| 95 | 14.98 | 0.1591 | 0.3975 | 0.7862 | 0.0017 | 0.399 |
| 96 | 15.60 | 0.2591 | 0.5543 | 1.0624 | 0.0048 | 0.285 |
| 97 | 15.97 | 0.0720 | 0.2203 | 0.4514 | 0.0016 | 0.717 |
| 98 | 16.09 | 0.1361 | 0.3654 | 0.7332 | 0.0000 | 0.435 |
| 99 | 16.35 | 0.1339 | 0.3158 | 0.6184 | 0.0001 | 0.504 |
| 100 | 16.85 | 0.1319 | 0.3164 | 0.6202 | 0.0002 | 0.503 |
| 101 | 17.19 | 0.1294 | 0.3008 | 0.5847 | 0.0009 | 0.527 |
| 102 | 17.44 | 0.1674 | 0.3700 | 0.7120 | 0.0000 | 0.430 |
| 103 | 17.75 | 0.0921 | 0.2225 | 0.4340 | 0.0000 | 0.715 |
| 104 | 18.08 | 0.1288 | 0.3054 | 0.5918 | 0.0002 | 0.521 |
| 105 | 18.22 | 0.2160 | 0.4641 | 0.8834 | 0.0000 | 0.343 |
| 106 | 18.79 | 0.2093 | 0.4239 | 0.7947 | 0.0010 | 0.375 |
| 107 | 19.12 | 0.1742 | 0.3485 | 0.6524 | 0.0010 | 0.455 |
| 108 | 19.22 | 0.1326 | 0.2797 | 0.5287 | 0.0003 | 0.568 |
| 109 | 19.42 | 0.0758 | 0.1840 | 0.3573 | 0.0021 | 0.855 |
| 110 | 19.49 | 0.1896 | 0.3663 | 0.6800 | 0.0018 | 0.432 |
| 111 | 19.64 | 0.1298 | 0.2718 | 0.5133 | 0.0009 | 0.584 |
| 112 | 19.85 | 0.1161 | 0.2308 | 0.4306 | 0.0014 | 0.685 |
| 113 | 20.51 | 0.0247 | 0.0546 | 0.1038 | 0.0000 | 2.91 |
| 114 | 21.44 | 0.0198 | 0.0393 | 0.0729 | 0.0002 | 4.03 |
| 115 | 21.53 | 0.0275 | 0.0502 | 0.0916 | 0.0000 | 3.17 |
| 116 | 21.65 | 0.0284 | 0.0538 | 0.0989 | 0.0001 | 2.95 |
| 117 | 22.02 | 0.0269 | 0.0523 | 0.0967 | 0.0141 | 2.40 |
| 118 | 22.38 | 0.0257 | 0.0473 | 0.0863 | 0.0002 | 3.36 |
| 119 | 22.81 | 0.0538 | 0.0853 | 0.1499 | 0.0000 | 1.87 |
| 120 | 23.03 | 0.0547 | 0.0871 | 0.1533 | 0.0000 | 1.83 |

Over the whole mesh at 300 K, with the branches numbered by frequency and the means weighted by heat capacity:

| Branch | Mean THz | Heat capacity (kJ/(m³ K)) | Mean speed (km/s) | Mean width (THz) | Particle conductivity (mW/(m K)) |
| --- | --- | --- | --- | --- | --- |
| 1 | 0.64 | 22.3 | 1.246 | 0.0799 | 67.8 |
| 2 | 0.84 | 23.1 | 0.994 | 0.0719 | 42.8 |
| 3 | 1.01 | 23.1 | 0.790 | 0.0857 | 27.7 |
| 4 | 1.17 | 23.3 | 0.585 | 0.1063 | 5.5 |
| 5 | 1.29 | 23.2 | 0.383 | 0.1127 | 2.2 |
| 6 | 1.40 | 23.2 | 0.433 | 0.1155 | 2.6 |
| 7 | 1.52 | 23.2 | 0.427 | 0.1187 | 2.4 |
| 8 | 1.62 | 23.2 | 0.397 | 0.1222 | 1.9 |
| 9 | 1.71 | 23.2 | 0.405 | 0.1237 | 2.0 |
| 10 | 1.81 | 23.2 | 0.372 | 0.1306 | 1.6 |
| 11 | 1.90 | 23.2 | 0.339 | 0.1316 | 1.3 |
| 12 | 2.00 | 23.1 | 0.300 | 0.1453 | 0.9 |
| 13 | 2.08 | 23.1 | 0.257 | 0.1573 | 0.7 |
| 14 | 2.18 | 23.1 | 0.295 | 0.1609 | 0.8 |
| 15 | 2.29 | 23.1 | 0.346 | 0.1597 | 1.1 |
| 16 | 2.38 | 23.1 | 0.285 | 0.1642 | 0.8 |
| 17 | 2.47 | 23.0 | 0.275 | 0.1742 | 0.7 |
| 18 | 2.57 | 23.0 | 0.296 | 0.1924 | 0.7 |
| 19 | 2.64 | 23.0 | 0.266 | 0.1956 | 0.6 |
| 20 | 2.74 | 23.0 | 0.274 | 0.2109 | 0.5 |
| 21 | 2.82 | 22.9 | 0.277 | 0.1896 | 0.6 |
| 22 | 2.91 | 22.9 | 0.267 | 0.2020 | 0.5 |
| 23 | 2.99 | 22.9 | 0.261 | 0.2062 | 0.5 |
| 24 | 3.06 | 22.9 | 0.301 | 0.2085 | 0.6 |
| 25 | 3.15 | 22.8 | 0.243 | 0.2176 | 0.4 |
| 26 | 3.24 | 22.8 | 0.259 | 0.2232 | 0.4 |
| 27 | 3.32 | 22.8 | 0.296 | 0.2119 | 0.6 |
| 28 | 3.41 | 22.8 | 0.297 | 0.2293 | 0.6 |
| 29 | 3.49 | 22.7 | 0.271 | 0.2395 | 0.5 |
| 30 | 3.57 | 22.7 | 0.274 | 0.2619 | 0.5 |
| 31 | 3.75 | 22.6 | 0.270 | 0.2419 | 0.5 |
| 32 | 3.86 | 22.6 | 0.262 | 0.2594 | 0.4 |
| 33 | 4.14 | 22.5 | 0.221 | 0.3247 | 0.2 |
| 34 | 4.28 | 22.4 | 0.213 | 0.2636 | 0.3 |
| 35 | 4.38 | 22.4 | 0.217 | 0.2497 | 0.3 |
| 36 | 4.53 | 22.3 | 0.388 | 0.2532 | 0.9 |
| 37 | 4.73 | 22.2 | 0.274 | 0.2501 | 0.4 |
| 38 | 4.88 | 22.2 | 0.265 | 0.2442 | 0.4 |
| 39 | 5.16 | 22.0 | 0.217 | 0.2385 | 0.3 |
| 40 | 5.26 | 22.0 | 0.214 | 0.2448 | 0.3 |
| 41 | 5.36 | 22.0 | 0.249 | 0.2495 | 0.3 |
| 42 | 5.46 | 21.9 | 0.282 | 0.2543 | 0.5 |
| 43 | 5.57 | 21.8 | 0.238 | 0.2757 | 0.3 |
| 44 | 5.70 | 21.8 | 0.244 | 0.3054 | 0.3 |
| 45 | 5.81 | 21.7 | 0.187 | 0.2642 | 0.2 |
| 46 | 5.93 | 21.7 | 0.212 | 0.3034 | 0.2 |
| 47 | 6.01 | 21.6 | 0.143 | 0.2853 | 0.1 |
| 48 | 6.08 | 21.6 | 0.222 | 0.3117 | 0.2 |
| 49 | 6.15 | 21.5 | 0.218 | 0.3252 | 0.2 |
| 50 | 6.26 | 21.5 | 0.263 | 0.2873 | 0.4 |
| 51 | 6.37 | 21.4 | 0.318 | 0.3232 | 0.4 |
| 52 | 6.46 | 21.4 | 0.197 | 0.3295 | 0.2 |
| 53 | 6.58 | 21.3 | 0.356 | 0.3941 | 0.4 |
| 54 | 6.77 | 21.2 | 0.339 | 0.4039 | 0.4 |
| 55 | 7.03 | 21.0 | 0.137 | 0.2634 | 0.1 |
| 56 | 7.56 | 20.7 | 0.113 | 0.2382 | 0.1 |
| 57 | 7.91 | 20.5 | 0.131 | 0.2323 | 0.1 |
| 58 | 7.97 | 20.4 | 0.156 | 0.2291 | 0.2 |
| 59 | 8.05 | 20.4 | 0.141 | 0.2005 | 0.1 |
| 60 | 8.12 | 20.3 | 0.166 | 0.1972 | 0.2 |
| 61 | 8.18 | 20.3 | 0.192 | 0.1896 | 0.3 |
| 62 | 8.30 | 20.2 | 0.155 | 0.1949 | 0.2 |
| 63 | 8.37 | 20.1 | 0.221 | 0.1981 | 0.3 |
| 64 | 8.43 | 20.1 | 0.188 | 0.2017 | 0.2 |
| 65 | 8.50 | 20.0 | 0.193 | 0.1971 | 0.3 |
| 66 | 8.56 | 20.0 | 0.170 | 0.2187 | 0.2 |
| 67 | 8.65 | 19.9 | 0.162 | 0.2276 | 0.2 |
| 68 | 8.73 | 19.9 | 0.182 | 0.2220 | 0.2 |
| 69 | 8.81 | 19.8 | 0.215 | 0.2415 | 0.2 |
| 70 | 8.89 | 19.8 | 0.214 | 0.2425 | 0.3 |
| 71 | 8.98 | 19.7 | 0.210 | 0.2666 | 0.2 |
| 72 | 9.06 | 19.6 | 0.222 | 0.2863 | 0.2 |
| 73 | 9.15 | 19.6 | 0.271 | 0.3104 | 0.3 |
| 74 | 9.30 | 19.5 | 0.308 | 0.3442 | 0.4 |
| 75 | 9.39 | 19.4 | 0.227 | 0.3111 | 0.2 |
| 76 | 9.50 | 19.3 | 0.278 | 0.3516 | 0.3 |
| 77 | 9.68 | 19.2 | 0.274 | 0.3174 | 0.3 |
| 78 | 9.80 | 19.1 | 0.227 | 0.3484 | 0.2 |
| 79 | 9.92 | 19.0 | 0.271 | 0.3899 | 0.3 |
| 80 | 10.08 | 18.9 | 0.259 | 0.2904 | 0.4 |
| 81 | 10.17 | 18.8 | 0.235 | 0.2753 | 0.3 |
| 82 | 10.34 | 18.7 | 0.251 | 0.3402 | 0.2 |
| 83 | 10.43 | 18.6 | 0.305 | 0.3870 | 0.3 |
| 84 | 10.63 | 18.4 | 0.132 | 0.2938 | 0.1 |
| 85 | 10.70 | 18.4 | 0.251 | 0.3384 | 0.3 |
| 86 | 11.11 | 18.1 | 0.379 | 0.5018 | 0.4 |
| 87 | 11.31 | 17.9 | 0.374 | 0.6166 | 0.3 |
| 88 | 11.63 | 17.6 | 0.322 | 0.5021 | 0.3 |
| 89 | 11.94 | 17.4 | 0.500 | 0.5272 | 0.5 |
| 90 | 12.38 | 17.0 | 0.166 | 0.7047 | 0.0 |
| 91 | 12.70 | 16.7 | 0.298 | 0.6594 | 0.2 |
| 92 | 13.27 | 16.2 | 0.585 | 0.6591 | 0.6 |
| 93 | 13.55 | 16.0 | 0.312 | 0.5946 | 0.2 |
| 94 | 14.23 | 15.4 | 0.608 | 0.6889 | 0.6 |
| 95 | 14.96 | 14.8 | 0.216 | 0.4288 | 0.1 |
| 96 | 15.62 | 14.2 | 0.302 | 0.5660 | 0.2 |
| 97 | 15.94 | 13.9 | 0.227 | 0.2609 | 0.2 |
| 98 | 16.11 | 13.8 | 0.361 | 0.3148 | 0.4 |
| 99 | 16.41 | 13.5 | 0.580 | 0.3445 | 0.8 |
| 100 | 16.69 | 13.3 | 0.590 | 0.2828 | 1.1 |
| 101 | 17.11 | 12.9 | 0.881 | 0.3361 | 1.8 |
| 102 | 17.60 | 12.5 | 0.450 | 0.3229 | 0.5 |
| 103 | 17.85 | 12.3 | 0.366 | 0.3019 | 0.4 |
| 104 | 18.15 | 12.1 | 0.220 | 0.3922 | 0.1 |
| 105 | 18.47 | 11.8 | 0.542 | 0.3002 | 0.8 |
| 106 | 18.82 | 11.5 | 0.469 | 0.3399 | 0.6 |
| 107 | 19.11 | 11.3 | 0.317 | 0.2711 | 0.3 |
| 108 | 19.29 | 11.1 | 0.311 | 0.2435 | 0.3 |
| 109 | 19.43 | 11.0 | 0.257 | 0.2415 | 0.2 |
| 110 | 19.69 | 10.8 | 0.572 | 0.2809 | 0.8 |
| 111 | 19.99 | 10.6 | 0.881 | 0.2669 | 2.0 |
| 112 | 20.26 | 10.4 | 0.889 | 0.2131 | 2.9 |
| 113 | 20.52 | 10.2 | 0.094 | 0.0913 | 0.1 |
| 114 | 21.47 | 9.5 | 0.143 | 0.0468 | 0.3 |
| 115 | 21.60 | 9.4 | 0.168 | 0.0652 | 0.3 |
| 116 | 21.72 | 9.3 | 0.333 | 0.0624 | 1.3 |
| 117 | 22.06 | 9.0 | 0.255 | 0.0660 | 0.8 |
| 118 | 22.44 | 8.8 | 0.249 | 0.0675 | 0.7 |
| 119 | 22.89 | 8.5 | 0.199 | 0.2840 | 0.1 |
| 120 | 23.10 | 8.3 | 0.205 | 0.3291 | 0.1 |

The heat capacity comes to 2.27 MJ/(m³ K), and the last column to 0.205 W/(m K). The mean mode moves at 0.31 km/s and has a width of 0.26 THz, against a mean spacing between branches of 23.19/120 = 0.19 THz. Weighted by the particle conductivity, the median speed is 1.75 km/s, the median lifetime 3.1 ps and the median mean free path 6.9 nm.

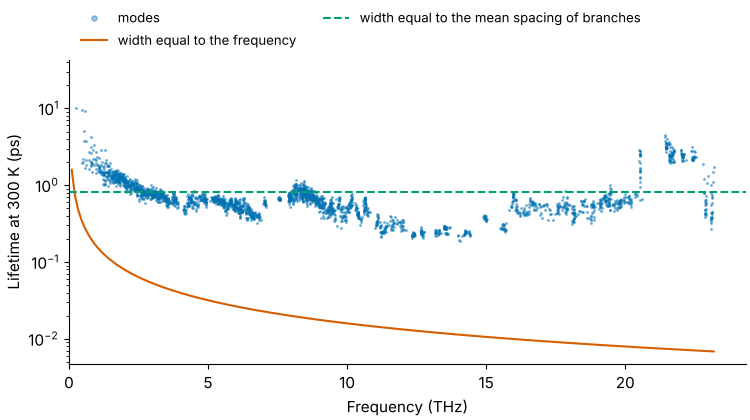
The lifetimes at 300 K of 2,500 modes of F3, picked at random from the mesh's distinct wave vectors. Modes below the dashed line overlap their neighbours, as do some above it where branches crowd. Below the solid line a mode would hardly oscillate, and none of those drawn lies there.

#### The conductivity

Conductivities are in W/(m K). x, y and z are the Cartesian axes in which the conventional cell's unit vectors are a = (1.000, 0.000, 0.000), b = (0.426, 0.905, 0.000), c = (0.404, 0.050, 0.913).

| T (K) | xx | yy | zz | yz | xz | xy | Mean as particles | Mean between branches | Mean in total | Width ÷ frequency, capped at 100%, mean by heat capacity |
| --- | --- | --- | --- | --- | --- | --- | --- | --- | --- | --- |
| 50 | 1.542 | 1.408 | 0.930 | 0.153 | −0.080 | −0.112 | 1.248 | 0.045 | 1.293 | 1.0% |
| 100 | 0.812 | 0.726 | 0.549 | 0.065 | −0.023 | −0.040 | 0.569 | 0.127 | 0.696 | 1.9% |
| 150 | 0.655 | 0.579 | 0.491 | 0.043 | −0.009 | −0.021 | 0.380 | 0.195 | 0.575 | 2.7% |
| 200 | 0.606 | 0.530 | 0.486 | 0.034 | −0.002 | −0.012 | 0.292 | 0.249 | 0.541 | 3.4% |
| 300 | 0.582 | 0.507 | 0.505 | 0.027 | 0.005 | −0.004 | 0.205 | 0.327 | 0.531 | 4.8% |
| 400 | 0.581 | 0.508 | 0.527 | 0.024 | 0.009 | 0.000 | 0.159 | 0.380 | 0.539 | 6.3% |
| 500 | 0.585 | 0.516 | 0.547 | 0.022 | 0.011 | 0.002 | 0.130 | 0.419 | 0.549 | 7.7% |
| 600 | 0.590 | 0.526 | 0.564 | 0.021 | 0.013 | 0.003 | 0.110 | 0.450 | 0.560 | 9.1% |
| 750 | 0.600 | 0.544 | 0.587 | 0.018 | 0.015 | 0.003 | 0.089 | 0.488 | 0.577 | 11.3% |
| 900 | 0.611 | 0.562 | 0.608 | 0.016 | 0.015 | 0.004 | 0.075 | 0.519 | 0.594 | 13.5% |

At 300 K the principal values are 0.479, 0.533 and 0.583, and the terms between branches give 61% of the mean. From 300 to 600 K the mean goes as T to the power 0.08, where particles with a classical heat capacity would give −1. The value at 50 K hangs on few modes, and is the least sure.

With the heat capacity C, the mean conductivity gives the diffusivity κ/C, which sets how fast a change of temperature spreads, and the effusivity √(κC), which sets how much heat a surface takes up.

| T (K) | κ (W/(m K)) | C (MJ/(m³ K)) | Diffusivity (mm²/s) | Effusivity (W √s/(m² K)) |
| --- | --- | --- | --- | --- |
| 100 | 0.696 | 1.17 | 0.593 | 900 |
| 300 | 0.531 | 2.27 | 0.234 | 1100 |
| 600 | 0.560 | 2.63 | 0.213 | 1210 |

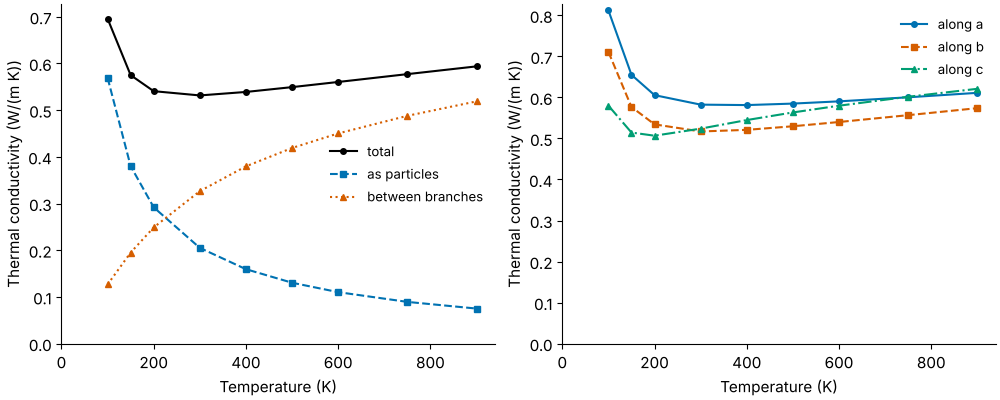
The lattice's thermal conductivity of F3, from the first run (on a mesh, with Lorentzian lines), as the mean over directions with its two parts (left), and in total along the conventional cell's axes (right).

#### Which phonons carry it

| Frequency (THz) | Particle conductivity at 300 K (mW/(m K)) |
| --- | --- |
| 0.00 to 1.16 | 141.5 |
| 1.16 to 2.32 | 19.7 |
| 2.32 to 3.48 | 7.8 |
| 3.48 to 4.64 | 3.3 |
| 4.64 to 5.80 | 2.8 |
| 5.80 to 6.96 | 2.7 |
| 6.96 to 8.12 | 0.6 |
| 8.12 to 9.28 | 3.3 |
| 9.28 to 10.44 | 2.5 |
| 10.44 to 11.60 | 1.3 |
| 11.60 to 12.76 | 0.9 |
| 12.76 to 13.92 | 0.8 |
| 13.92 to 15.08 | 0.7 |
| 15.08 to 16.24 | 0.8 |
| 16.24 to 17.40 | 3.7 |
| 17.40 to 18.56 | 1.8 |
| 18.56 to 19.72 | 2.0 |
| 19.72 to 20.88 | 5.3 |
| 20.88 to 22.04 | 1.9 |
| 22.04 to 23.20 | 1.6 |

| Mean free path up to (nm) | Share of the particle conductivity |
| --- | --- |
| 0.12 | 1.6% |
| 0.24 | 8.3% |
| 0.48 | 18.2% |
| 0.96 | 27.5% |
| 1.9 | 36.2% |
| 3.9 | 44.0% |
| 7.7 | 53.7% |
| 15 | 79.9% |

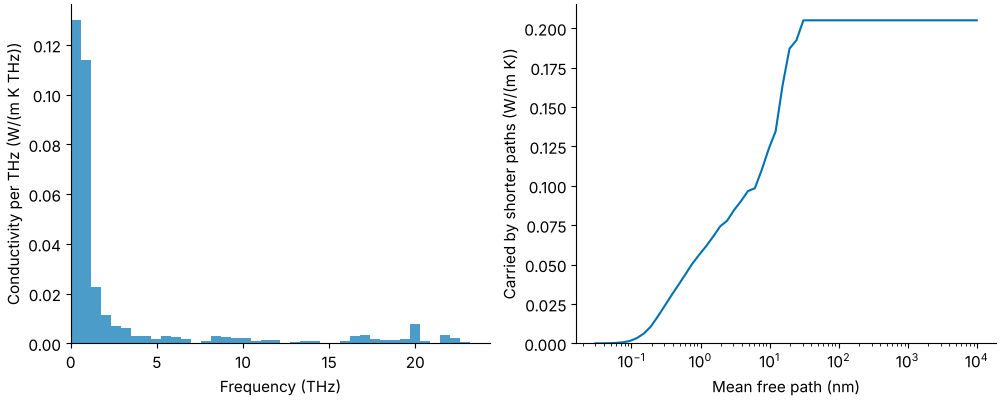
Which phonons of F3 carry the particle part of the conductivity at 300 K, by frequency (left) and accumulated over mean free path (right). Half of it comes from under 0.7 THz, and half from paths shorter than 6.9 nm.

Walls a distance L apart add a rate of about v/L to each mode. This is the mean conductivity with them, taking the terms between branches as unchanged, beside that of an isotopically pure crystal.

| T (K) | Large crystal | L = 10 nm | L = 30 nm | L = 100 nm | L = 1,000 nm | No isotopes |
| --- | --- | --- | --- | --- | --- | --- |
| 100 | 0.696 | 0.348 | 0.457 | 0.574 | 0.679 | 0.696 |
| 300 | 0.531 | 0.459 | 0.493 | 0.517 | 0.530 | 0.532 |
| 600 | 0.560 | 0.535 | 0.549 | 0.556 | 0.560 | 0.561 |

#### Convergence

At 300 K, as means over directions in W/(m K):

| Run | Wave vectors | Range of the constants (Å) | As particles | Between branches | Total |
| --- | --- | --- | --- | --- | --- |
| Main | 120 | 5.46 | 0.205 | 0.327 | 0.531 |
| Coarser mesh | 48 | 5.46 | 0.142 | 0.325 | 0.468 |
| Coarser mesh and shorter range | 48 | 4.47 | 0.153 | 0.322 | 0.475 |

The runs' differences give an error bar on the mean at 300 K. Where the finer mesh gives more, what a mesh misses is taken to go as its spacing.

| Source | Arithmetic | Change (W/(m K)) |
| --- | --- | --- |
| Mesh, carried on to an endless one | (0.531 − 0.468)/(∛(120/48) − 1) | 0.176 |
| Range of the constants | 0.475 − 0.468 | 0.007 |

The root of the sum of their squares is 0.176 W/(m K).

A finite mesh misses the longest sound waves, and relaxation times treat collisions that keep the crystal momentum as if they resisted the flow. Both tend to make the value too low, and leaving out four-phonon scattering and defects makes it too high.

### The polymorph's values

At 300 K the mean is 0.53 ± 0.18 W/(m K). That bar is the mean's alone, and covers the mesh and the range of the third-order constants, but those constants weren't tested against DFT for F3. It doesn't cover the harmonic supercell's size, four-phonon scattering, the shift of frequencies with temperature or defects, which may matter more.

At 300 K F3 conducts 0.582, 0.517 and 0.524 W/(m K) along its conventional axes a, b and c. Half of its particle part comes from mean free paths under 6.9 nm, and grains of 30 nm would bring the mean down to 0.493 W/(m K).

The formula for the coherence counts beating within one layer, chain or molecular unit as flow, even where no force joins that unit to the next. So it can overstate the conductivity across weak bonds, and with it the mean, which the bar doesn't cover. In F3 a coarser mesh changes the value at 300 K by −12%, so it isn't converged to better than that. With the force constants interpolated between the supercell's own wave vectors, F3 has imaginary modes down to 0.54i THz, which are left out of any sum that meets them. At q = (0, 1/2, 0) in the conventional cell's reciprocal axes, interpolation gives 0.54i THz, and a supercell that holds that wave vector gives 0.53 THz. So that mode is an artefact of the interpolation. False softness tends to overstate the atoms' thermal motion, and makes other values that hang on the lowest modes less sure. In F3 48% of the rms force at 600 K isn't harmonic, so its values at that temperature and above are rough. No separate long-range electric term is added to the phonons, so the splitting of longitudinal from transverse optical modes is missing at Γ and rough near it. The values are for a perfect crystal, and assume that the phase survives at each temperature.

The terms between branches here have Lorentzian lines, which overstate the pairs of modes that lie far apart in frequency. A rough test took the modes as damped oscillators instead, with 16 wave vectors, a small supercell and the widths found before. At 300 K it lowers the mean conductivity of F3 by 8%, or 9% in the worst direction. So the values with Lorentzians are probably too high by about that much, which their bars don't cover.

## Inelastic neutron scattering of polymorph F3

The phonons here are calculated in the learned interatomic potential that was used for the structure search.

A neutron that creates a phonon loses that phonon's energy, so the scattering at each momentum transfer Q maps the spectrum. For one mode of angular frequency ω and eigenvector e, the strength is |Σ b·exp(−Q·U·Q/2)·(Q·e)/√m|²·(n + 1)·ħ/(2ω). Σ runs over the primitive cell's N atoms, b is the natural element's coherent scattering length in pymatgen's table, U the atom's mean square displacement, m its mass and n the mode's occupation. The dynamical matrix is taken at Q with the atoms' positions in its phases, so e already holds the phase factor through which the atoms interfere. S(Q, E) is the sum of the strengths in an energy bin, averaged over the directions of Q, and divided by N and by the bin's width. Modes under 0.1 THz are left out.

Polymorph F3's values are those of ordering F3-1 (P1, 40 atoms) alone. It stands for 100% of the weight at 300 K, which is its own and that of any other orderings that weren't calculated and are assigned to it. It is periodic, so disorder among the sites isn't included.

### Polymorph F3

The phonons are the learned potential's, from a supercell of 2520 atoms. In each of 40 shells of Q, 0.25 1/Å thick, 100 vectors were drawn at random. The table gives S(Q, E) in thousandths of fm² per meV and atom, averaged over ranges of Q in 1/Å. Empty rows are skipped. Below the optical modes the scattering comes from few of the vectors, and is the least sure. Warming fills the low modes, but its thermal factor also weakens every one-phonon line, so the warm spectrum can lie under the cold one at high energies.

| Energy (meV) | 20 K, Q 0 to 2 | 20 K, Q 2 to 4 | 20 K, Q 4 to 6 | 20 K, Q 6 to 8 | 20 K, Q 8 to 10 | 300 K, Q 2 to 10 |
| --- | --- | --- | --- | --- | --- | --- |
| 0.0 to 2.5 | 2.5 | 28.4 | 71.7 | 124.8 | 146.7 | 425.1 |
| 2.5 to 5.0 | 4.7 | 59.3 | 151.0 | 254.8 | 345.7 | 519.1 |
| 5.0 to 7.5 | 5.0 | 61.0 | 154.2 | 254.6 | 349.1 | 350.9 |
| 7.5 to 10.0 | 4.4 | 51.3 | 127.7 | 212.3 | 281.1 | 232.3 |
| 10.0 to 12.5 | 4.3 | 50.1 | 122.2 | 208.0 | 272.2 | 182.3 |
| 12.5 to 15.0 | 3.5 | 43.5 | 108.0 | 179.8 | 235.5 | 140.1 |
| 15.0 to 17.5 | 1.3 | 18.2 | 43.1 | 66.9 | 100.1 | 51.3 |
| 17.5 to 20.0 | 1.4 | 18.8 | 46.1 | 79.2 | 110.9 | 55.4 |
| 20.0 to 22.4 | 1.7 | 18.2 | 47.0 | 78.2 | 106.9 | 44.1 |
| 22.4 to 24.9 | 2.5 | 23.8 | 61.4 | 104.5 | 148.9 | 56.5 |
| 24.9 to 27.4 | 2.6 | 21.5 | 56.6 | 96.5 | 135.7 | 48.8 |
| 27.4 to 29.9 | 1.0 | 6.8 | 18.2 | 32.2 | 43.7 | 15.3 |
| 29.9 to 32.4 | 0.4 | 3.0 | 8.2 | 14.4 | 19.6 | 6.8 |
| 32.4 to 34.9 | 3.7 | 20.8 | 50.3 | 90.0 | 122.1 | 34.6 |
| 34.9 to 37.4 | 3.8 | 19.2 | 45.7 | 84.4 | 114.5 | 33.1 |
| 37.4 to 39.9 | 2.4 | 12.1 | 27.5 | 50.6 | 71.1 | 22.4 |
| 39.9 to 42.4 | 2.2 | 10.3 | 26.7 | 48.5 | 69.9 | 21.1 |
| 42.4 to 44.9 | 1.8 | 8.7 | 23.2 | 40.4 | 56.9 | 19.0 |
| 44.9 to 47.4 | 0.8 | 4.0 | 10.4 | 18.4 | 26.9 | 8.9 |
| 47.4 to 49.9 | 0.7 | 3.8 | 9.6 | 17.5 | 25.3 | 8.4 |
| 49.9 to 52.4 | 0.6 | 2.5 | 7.0 | 12.7 | 18.2 | 6.2 |
| 52.4 to 54.9 | 0.3 | 2.3 | 6.1 | 10.4 | 14.8 | 4.9 |
| 54.9 to 57.4 | 0.3 | 2.7 | 6.3 | 11.0 | 17.2 | 5.5 |
| 57.4 to 59.9 | 0.3 | 1.7 | 4.4 | 8.1 | 12.2 | 3.7 |
| 59.9 to 62.4 | 0.2 | 1.6 | 4.6 | 7.4 | 10.3 | 3.4 |
| 62.4 to 64.8 | 0.2 | 1.4 | 3.7 | 6.4 | 9.6 | 2.9 |
| 64.8 to 67.3 | 0.3 | 3.4 | 8.4 | 15.1 | 22.4 | 6.5 |
| 67.3 to 69.8 | 0.3 | 3.0 | 8.0 | 13.0 | 18.8 | 5.3 |
| 69.8 to 72.3 | 0.2 | 1.5 | 3.7 | 5.9 | 9.6 | 2.6 |
| 72.3 to 74.8 | 0.5 | 2.6 | 7.0 | 11.8 | 18.6 | 4.9 |
| 74.8 to 77.3 | 0.6 | 2.4 | 6.3 | 10.5 | 17.2 | 4.5 |
| 77.3 to 79.8 | 0.8 | 3.1 | 7.9 | 14.0 | 21.5 | 5.6 |
| 79.8 to 82.3 | 0.8 | 3.2 | 8.2 | 14.7 | 21.9 | 5.9 |
| 82.3 to 84.8 | 0.5 | 1.8 | 4.4 | 8.0 | 12.7 | 3.1 |
| 84.8 to 87.3 | 0.4 | 1.0 | 2.9 | 5.1 | 8.0 | 1.6 |
| 87.3 to 89.8 | 0.4 | 2.4 | 6.3 | 10.9 | 16.2 | 3.4 |
| 89.8 to 92.3 | 0.3 | 1.6 | 3.8 | 6.2 | 9.2 | 2.0 |
| 92.3 to 94.8 | 0.3 | 1.9 | 4.4 | 7.9 | 12.0 | 2.7 |
| 94.8 to 97.3 | 0.3 | 1.3 | 2.8 | 5.3 | 6.9 | 1.9 |

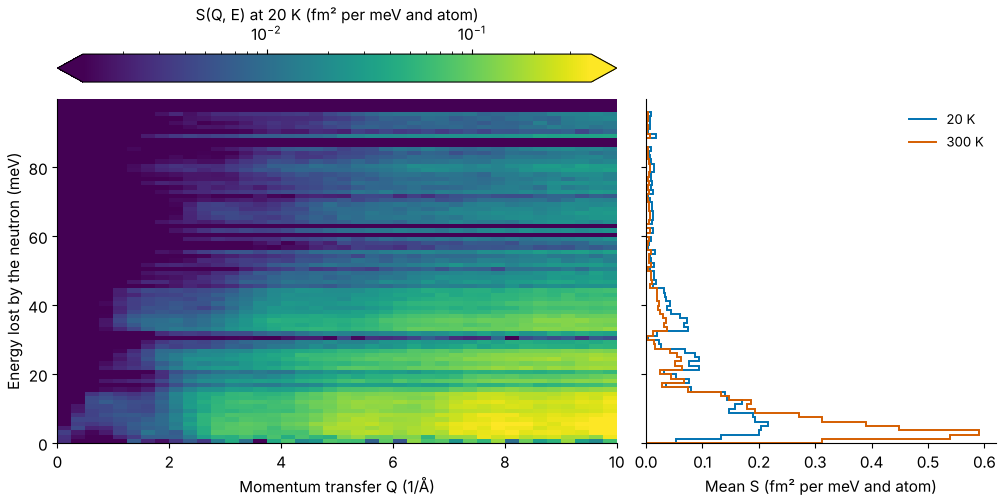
The coherent one-phonon scattering by a powder of F3 at 20 K (left, on a logarithmic scale), and its mean over Q from 2 to 10 1/Å at two temperatures (right). The speckle comes from sampling 100 vectors in each shell of Q.

These are the peaks of the mean spectrum at 20 K. A peak is a bin, 1.25 meV wide, that stands over three combined standard errors above the dip between it and any higher one. The search starts after the first bin that lies wholly above 0.1 THz, and at most the ten highest are listed.

| Energy (meV) | THz | S (fm² per meV and atom) | Standard error of S over ten batches of directions |
| --- | --- | --- | --- |
| 5.6 | 1.36 | 0.2164 | ±0.0027 |
| 11.8 | 2.86 | 0.1695 | ±0.0023 |
| 18.1 | 4.37 | 0.0753 | ±0.0009 |
| 21.8 | 5.28 | 0.0933 | ±0.0017 |
| 24.3 | 5.88 | 0.0938 | ±0.0011 |
| 33.0 | 7.99 | 0.0750 | ±0.0007 |
| 35.5 | 8.59 | 0.0724 | ±0.0006 |
| 40.5 | 9.80 | 0.0424 | ±0.0008 |
| 46.8 | 11.31 | 0.0181 | ±0.0004 |
| 89.2 | 21.56 | 0.0179 | ±0.0003 |

### Limits

As a test, six supercells were drawn from the harmonic phonons' own distribution of displacements, with zero-point motion. This is the rms force that the harmonic constants miss in them, as a share of the whole, at the first of 100, 300 and 600 K where it passes 40%. The test's supercell is smaller than the phonons', and has harmonic constants of its own. A large share need not shift an element's mean frequency much.

| T (K) | All atoms of F3 | F | Ge | Sb | Bi |
| --- | --- | --- | --- | --- | --- |
| 600 | 48% | 53% | 42% | 38% | 49% |

The bars cover the sampling alone. Incoherent scattering, absorption, scattering by several phonons and the modes' widths are left out, as is which Q and E an instrument can reach. With the force constants interpolated between the supercell's own wave vectors, F3 has imaginary modes down to 0.54i THz, which are left out of any sum that meets them. At q = (0, 1/2, 0) in the conventional cell's reciprocal axes, interpolation gives 0.54i THz, and a supercell that holds that wave vector gives 0.53 THz. So that mode is an artefact of the interpolation. False softness tends to overstate the atoms' thermal motion, and makes other values that hang on the lowest modes less sure. In F3 48% of the rms force at 600 K isn't harmonic, so its values at that temperature and above are rough. No separate long-range electric term is added to the phonons, so the splitting of longitudinal from transverse optical modes is missing at Γ and rough near it.

## Powder patterns and thermal motion of polymorph F3

DFT here is VASP in r²SCAN+rVV10.

The phonons here are calculated in the learned interatomic potential that was used for the structure search.

A powder pattern is how a laboratory would recognise the phase. The lines' places follow from the cell by Bragg's law, λ = 2d sin θ, and their strengths from the structure factor F = Σ f·exp(−2π² g·U·g)·exp(2πi g·r), summed over the atoms. Here g is the reciprocal vector of length 1/d, r an atom's place, U its tensor of mean square displacements, and f its scattering strength. For X-rays f starts at the atomic number and falls with sin θ/λ, and for neutrons it's a fixed length, which doesn't grow with the atomic number. Both come from standard tables for neutral, natural atoms. The wavelength is set to λ = 1.5406 Å (copper Kα₁) throughout.

Polymorph F3's values are those of ordering F3-1 (P1, 40 atoms) alone. It stands for 100% of the weight at 300 K, which is its own and that of any other orderings that weren't calculated and are assigned to it. It is periodic, so disorder among the sites isn't included.

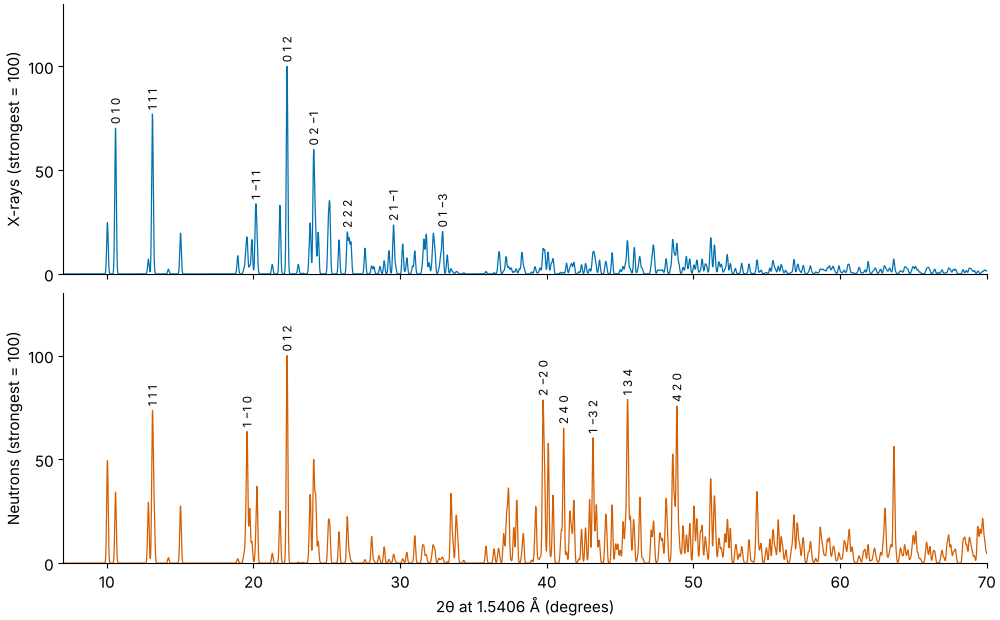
The calculated powder pattern of F3, for X-rays (top) and neutrons (bottom). Lines are given a full width of 0.12°, and some strong peaks are labelled, in the conventional cell of F3, by the reflection that adds the most at their top.

### Polymorph F3

DFT's static cell, in P1, has a = 8.075, b = 9.210 and c = 9.576 Å, with α = 77.0°, β = 66.2° and γ = 64.6°. The thermal strain comes from the learned potential's phonons in twelve strained cells. To first order it is the elastic compliance times Σ E·γ/V, where E is a mode's energy with its zero-point part, γ its Grüneisen tensor and V the volume. At 300 K that gives 0.90%, 0.41% and 0.60% along a, b and c. The cell then has a = 8.148, b = 9.248 and c = 9.634 Å, with α = 77.3°, β = 66.2° and γ = 64.6°, which is 2.0% larger in volume. The fractional coordinates are left as DFT's.

#### Thermal motion

An atom of mass m has U = Σ E·e·e*/(m·ω²), averaged over the mesh's wave vectors and summed over the branches, where E is a mode's energy with its zero-point part and e the atom's part of its eigenvector. These come from the learned potential's harmonic phonons, on a mesh of 8×8×6. A finite mesh misses a little of the longest waves' motion. At 300 K the distinct sites have the following, in Å², with B = 8π²U for the mean.

| Element and Wyckoff letter | x | y | z | Least U | Middle | Greatest | Mean U | B |
| --- | --- | --- | --- | --- | --- | --- | --- | --- |
| F a | 0.2341 | 0.8395 | 0.6996 | 0.0131 | 0.0206 | 0.0331 | 0.0223 | 1.76 |
| F a | 0.9520 | 0.1173 | 0.8708 | 0.0126 | 0.0251 | 0.0496 | 0.0291 | 2.30 |
| F a | 0.4816 | 0.7449 | 0.1644 | 0.0143 | 0.0256 | 0.0578 | 0.0326 | 2.57 |
| F a | 0.0872 | 0.2327 | 0.0181 | 0.0127 | 0.0232 | 0.0253 | 0.0204 | 1.61 |
| F a | 0.1869 | 0.3669 | 0.5542 | 0.0119 | 0.0161 | 0.0287 | 0.0189 | 1.49 |
| F a | 0.3390 | 0.1064 | 0.7151 | 0.0097 | 0.0258 | 0.0359 | 0.0238 | 1.88 |
| F a | 0.4070 | 0.5260 | 0.4086 | 0.0110 | 0.0185 | 0.0292 | 0.0196 | 1.55 |
| F a | 0.5155 | 0.2058 | 0.8368 | 0.0148 | 0.0242 | 0.0432 | 0.0274 | 2.16 |
| F a | 0.9370 | 0.5095 | 0.1903 | 0.0138 | 0.0185 | 0.0246 | 0.0190 | 1.50 |
| F a | 0.8132 | 0.3286 | 0.6505 | 0.0109 | 0.0149 | 0.0196 | 0.0151 | 1.20 |
| F a | 0.2546 | 0.4431 | 0.2721 | 0.0099 | 0.0211 | 0.0471 | 0.0260 | 2.05 |
| F a | 0.5800 | 0.7466 | 0.4019 | 0.0115 | 0.0300 | 0.0380 | 0.0265 | 2.09 |
| F a | 0.2642 | 0.6184 | 0.9434 | 0.0105 | 0.0174 | 0.0275 | 0.0185 | 1.46 |
| F a | 0.1583 | 0.4663 | 0.8434 | 0.0117 | 0.0133 | 0.0372 | 0.0207 | 1.64 |
| F a | 0.5887 | 0.8938 | 0.8523 | 0.0138 | 0.0261 | 0.0901 | 0.0434 | 3.42 |
| F a | 0.5881 | 0.2256 | 0.0913 | 0.0130 | 0.0266 | 0.0434 | 0.0277 | 2.18 |
| F a | 0.7342 | 0.3252 | 0.2450 | 0.0119 | 0.0216 | 0.0834 | 0.0390 | 3.08 |
| F a | 0.9457 | 0.7641 | 0.8811 | 0.0106 | 0.0274 | 0.0538 | 0.0306 | 2.41 |
| F a | 0.4337 | 0.0700 | 0.3780 | 0.0128 | 0.0185 | 0.0255 | 0.0189 | 1.49 |
| F a | 0.8737 | 0.0133 | 0.6586 | 0.0100 | 0.0171 | 0.0322 | 0.0197 | 1.56 |
| F a | 0.3458 | 0.0743 | 0.1374 | 0.0134 | 0.0282 | 0.0368 | 0.0261 | 2.06 |
| F a | 0.7182 | 0.8986 | 0.1342 | 0.0142 | 0.0267 | 0.0635 | 0.0348 | 2.74 |
| F a | 0.6945 | 0.9099 | 0.5430 | 0.0145 | 0.0331 | 0.0697 | 0.0391 | 3.09 |
| F a | 0.9106 | 0.5724 | 0.4852 | 0.0104 | 0.0161 | 0.0220 | 0.0161 | 1.27 |
| F a | 0.7720 | 0.4231 | 0.9510 | 0.0183 | 0.0405 | 0.0640 | 0.0409 | 3.23 |
| F a | 0.2180 | 0.9283 | 0.4118 | 0.0136 | 0.0157 | 0.0247 | 0.0180 | 1.42 |
| F a | 0.0948 | 0.6595 | 0.6176 | 0.0109 | 0.0161 | 0.0216 | 0.0162 | 1.28 |
| F a | 0.0309 | 0.2511 | 0.3801 | 0.0105 | 0.0146 | 0.0271 | 0.0174 | 1.37 |
| F a | 0.6158 | 0.2246 | 0.5386 | 0.0141 | 0.0197 | 0.0312 | 0.0216 | 1.71 |
| F a | 0.1077 | 0.7390 | 0.3363 | 0.0128 | 0.0205 | 0.0392 | 0.0241 | 1.91 |
| F a | 0.9231 | 0.0280 | 0.1651 | 0.0175 | 0.0287 | 0.0862 | 0.0442 | 3.49 |
| F a | 0.4350 | 0.5480 | 0.6663 | 0.0117 | 0.0173 | 0.0294 | 0.0195 | 1.54 |
| Ge a | 0.1617 | 0.5577 | 0.4395 | 0.0076 | 0.0120 | 0.0139 | 0.0112 | 0.88 |
| Ge a | 0.1848 | 0.6613 | 0.7751 | 0.0091 | 0.0108 | 0.0139 | 0.0113 | 0.89 |
| Sb a | 0.6060 | 0.0505 | 0.6928 | 0.0086 | 0.0122 | 0.0183 | 0.0130 | 1.03 |
| Sb a | 0.8373 | 0.2231 | 0.0581 | 0.0098 | 0.0124 | 0.0196 | 0.0140 | 1.10 |
| Sb a | 0.4718 | 0.9045 | 0.2596 | 0.0105 | 0.0124 | 0.0179 | 0.0136 | 1.07 |
| Bi a | 0.7299 | 0.4567 | 0.4426 | 0.0096 | 0.0113 | 0.0138 | 0.0116 | 0.91 |
| Bi a | 0.1062 | 0.1354 | 0.5913 | 0.0089 | 0.0116 | 0.0144 | 0.0116 | 0.92 |
| Bi a | 0.2359 | 0.3794 | 0.0628 | 0.0094 | 0.0122 | 0.0142 | 0.0119 | 0.94 |

| T (K) | Mean U of F | Mean U of Ge | Mean U of Sb | Mean U of Bi |
| --- | --- | --- | --- | --- |
| 0 | 0.0048 | 0.0016 | 0.0014 | 0.0012 |
| 100 | 0.0099 | 0.0041 | 0.0048 | 0.0041 |
| 200 | 0.0175 | 0.0076 | 0.0091 | 0.0079 |
| 300 | 0.0255 | 0.0112 | 0.0135 | 0.0117 |
| 400 | 0.0337 | 0.0149 | 0.0180 | 0.0156 |
| 600 | 0.0501 | 0.0222 | 0.0269 | 0.0233 |
| 900 | 0.0748 | 0.0332 | 0.0403 | 0.0349 |

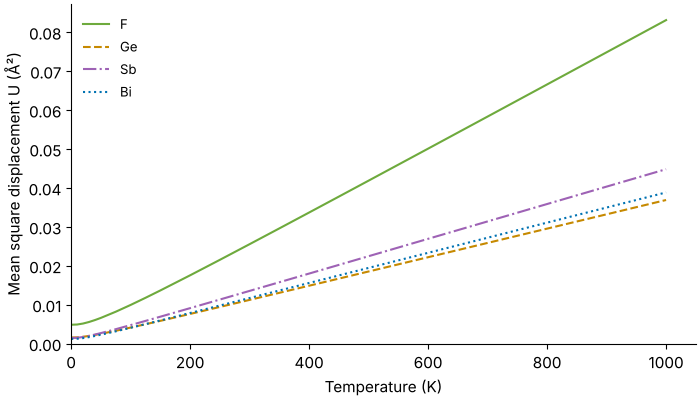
The harmonic mean square displacement along one direction in F3, averaged over directions and over each element's atoms. What remains at 0 K is zero-point motion.

#### The strongest X-ray line, worked through

For 0 1 2, d = 3.9849 Å, so 2θ = 22.29° and sin θ/λ = 0.1255 per Å. Each element's sum is over its atoms in the calculated cell of 40, and holds their phases and thermal factors.

| Element | f (electrons) | Sum, real part | Imaginary part |
| --- | --- | --- | --- |
| F | 7.95 | −2.353 | 1.725 |
| Ge | 28.51 | −0.673 | 1.342 |
| Sb | 45.63 | −2.299 | 1.671 |
| Bi | 76.43 | −1.932 | 1.690 |

Adding f times each sum gives |F| = 388.1 electrons. The line's strength is |F|² times the number of equivalent reflections, 2, times the Lorentz and polarisation factor (1 + cos²2θ)/(sin²θ·cos θ) = 50.6. Neutrons have the same form without the factor 1 + cos²2θ.

#### Lines

From 2θ = 3.1° to 70°, 429 distinct reflections reach 1% of the strongest for X-rays or for neutrons. These are the 150 strongest. Reflections that overlap are listed apart.

| h k l | d (Å) | 2θ (°) | Equivalents | X-ray F (electrons) | X-ray strength (strongest = 100) | Neutron F (fm) | Neutron strength (strongest = 100) |
| --- | --- | --- | --- | --- | --- | --- | --- |
| 0 0 1 | 8.7988 | 10.04 | 2 | 85.5 | 24.7 | 21.0 | 49.3 |
| 0 1 0 | 8.3424 | 10.60 | 2 | 152.0 | 70.2 | 18.4 | 34.2 |
| 1 0 0 | 6.8914 | 12.84 | 2 | 58.7 | 7.1 | 20.6 | 29.2 |
| 1 1 1 | 6.7474 | 13.11 | 2 | 194.3 | 74.5 | 31.3 | 64.7 |
| 1 1 0 | 6.7156 | 13.17 | 2 | 51.7 | 5.2 | 14.9 | 14.6 |
| 1 0 1 | 6.6847 | 13.23 | 2 | 19.1 | 0.7 | 17.0 | 18.8 |
| 0 1 −1 | 5.8909 | 15.03 | 2 | 114.7 | 19.7 | 23.4 | 27.5 |
| 1 0 −1 | 4.6846 | 18.93 | 2 | 97.1 | 8.8 | 8.2 | 2.1 |
| 1 1 −1 | 4.5541 | 19.48 | 2 | 100.0 | 8.8 | 21.1 | 13.5 |
| 1 −1 0 | 4.5325 | 19.57 | 2 | 135.0 | 15.9 | 45.0 | 60.7 |
| 1 0 2 | 4.4931 | 19.74 | 2 | 67.7 | 3.9 | 29.7 | 26.1 |
| 1 2 1 | 4.4593 | 19.89 | 2 | 139.9 | 16.5 | 18.7 | 10.1 |
| 1 −1 1 | 4.4052 | 20.14 | 2 | 142.3 | 16.6 | 12.7 | 4.6 |
| 0 0 2 | 4.3994 | 20.17 | 2 | 130.8 | 14.0 | 7.7 | 1.7 |
| 1 2 0 | 4.3841 | 20.24 | 2 | 132.1 | 14.2 | 35.5 | 35.5 |
| 2 1 1 | 4.0727 | 21.80 | 2 | 217.9 | 33.0 | 32.2 | 25.2 |
| 0 1 2 | 3.9849 | 22.29 | 2 | 388.1 | 100.0 | 65.5 | 100.0 |
| 2 1 0 | 3.7244 | 23.87 | 2 | 195.8 | 22.1 | 39.0 | 31.1 |
| 0 2 −1 | 3.6897 | 24.10 | 2 | 309.7 | 54.1 | 47.9 | 46.1 |
| 2 0 1 | 3.6772 | 24.18 | 2 | 179.0 | 18.0 | 23.8 | 11.2 |
| 2 1 2 | 3.6682 | 24.24 | 2 | 141.0 | 11.1 | 26.9 | 14.3 |
| 1 2 2 | 3.6666 | 24.25 | 2 | 68.1 | 2.6 | 24.8 | 12.2 |
| 2 2 1 | 3.6428 | 24.42 | 2 | 190.8 | 20.0 | 23.0 | 10.4 |
| 1 2 −1 | 3.5444 | 25.10 | 2 | 209.6 | 22.7 | 30.8 | 17.5 |
| 1 −1 2 | 3.5307 | 25.20 | 2 | 244.6 | 30.7 | 29.7 | 16.2 |
| 2 0 0 | 3.4457 | 25.84 | 2 | 183.2 | 16.3 | 29.3 | 15.1 |
| 2 2 2 | 3.3737 | 26.40 | 2 | 203.9 | 19.4 | 36.3 | 22.1 |
| 2 2 0 | 3.3578 | 26.52 | 2 | 185.8 | 15.9 | 17.0 | 4.8 |
| 2 0 2 | 3.3423 | 26.65 | 2 | 178.4 | 14.5 | 8.0 | 1.1 |
| 1 0 −2 | 3.2290 | 27.60 | 2 | 171.1 | 12.4 | 10.5 | 1.7 |
| 1 1 3 | 3.1774 | 28.06 | 2 | 97.3 | 3.9 | 29.2 | 12.8 |
| 1 −2 0 | 3.0855 | 28.91 | 2 | 128.4 | 6.3 | 23.7 | 7.9 |
| 1 3 1 | 3.0521 | 29.24 | 2 | 173.1 | 11.2 | 11.3 | 1.8 |
| 1 −2 1 | 3.0231 | 29.52 | 2 | 170.9 | 10.7 | 9.0 | 1.1 |
| 2 1 −1 | 3.0189 | 29.57 | 2 | 201.1 | 14.8 | 16.0 | 3.5 |
| 2 1 3 | 2.9594 | 30.17 | 2 | 202.6 | 14.4 | 12.7 | 2.1 |
| 2 0 −1 | 2.8828 | 31.00 | 2 | 167.1 | 9.2 | 28.2 | 9.9 |
| 2 −1 0 | 2.8273 | 31.62 | 2 | 224.8 | 16.0 | 24.8 | 7.3 |
| −1 2 1 | 2.8118 | 31.80 | 2 | 190.7 | 11.4 | 14.3 | 2.4 |
| 2 3 2 | 2.7720 | 32.27 | 2 | 199.7 | 12.1 | 17.4 | 3.5 |
| 2 0 3 | 2.7638 | 32.37 | 2 | 192.7 | 11.2 | 23.1 | 6.1 |
| 0 1 −3 | 2.7195 | 32.91 | 2 | 241.8 | 17.0 | 13.3 | 2.0 |
| 0 3 1 | 2.6954 | 33.21 | 2 | 178.9 | 9.1 | 8.0 | 0.7 |
| 1 3 −1 | 2.6753 | 33.47 | 2 | 69.5 | 1.4 | 54.3 | 31.8 |
| 3 1 1 | 2.6657 | 33.59 | 2 | 58.0 | 0.9 | 31.4 | 10.6 |
| 3 2 1 | 2.6487 | 33.81 | 2 | 57.7 | 0.9 | 43.8 | 20.3 |
| 3 2 2 | 2.6403 | 33.93 | 2 | 39.4 | 0.4 | 27.7 | 8.1 |
| −2 1 1 | 2.5026 | 35.85 | 2 | 69.5 | 1.2 | 29.3 | 8.1 |
| 3 0 1 | 2.4424 | 36.77 | 2 | 198.7 | 9.0 | 18.3 | 3.0 |
| 3 2 3 | 2.4240 | 37.06 | 2 | 81.2 | 1.5 | 39.8 | 14.1 |
| 1 0 −3 | 2.4106 | 37.27 | 2 | 67.3 | 1.0 | 42.5 | 16.0 |
| 3 3 1 | 2.4035 | 37.38 | 2 | 93.0 | 1.9 | 31.9 | 9.0 |
| 2 1 −2 | 2.4029 | 37.40 | 2 | 72.2 | 1.1 | 51.6 | 23.4 |
| 1 1 4 | 2.3814 | 37.75 | 2 | 60.7 | 0.8 | 34.6 | 10.3 |
| 1 1 −3 | 2.3716 | 37.91 | 2 | 104.4 | 2.3 | 31.0 | 8.2 |
| 1 3 3 | 2.3682 | 37.96 | 2 | 34.8 | 0.3 | 54.3 | 25.2 |
| 1 0 4 | 2.3482 | 38.30 | 2 | 218.2 | 9.9 | 21.7 | 4.0 |
| 2 0 −2 | 2.3423 | 38.40 | 2 | 113.1 | 2.7 | 40.4 | 13.7 |
| 3 0 0 | 2.2971 | 39.19 | 2 | 127.4 | 3.2 | 31.6 | 8.0 |
| 0 3 −2 | 2.2931 | 39.26 | 2 | 28.1 | 0.2 | 45.6 | 16.7 |
| 1 3 −2 | 2.2665 | 39.74 | 2 | 224.9 | 9.7 | 44.0 | 15.2 |
| 2 −2 0 | 2.2662 | 39.74 | 2 | 86.9 | 1.4 | 85.6 | 57.7 |
| 1 −2 3 | 2.2606 | 39.85 | 2 | 206.0 | 8.1 | 67.3 | 35.5 |
| 1 4 0 | 2.2476 | 40.09 | 2 | 212.0 | 8.5 | 32.6 | 8.2 |
| 2 0 4 | 2.2465 | 40.11 | 2 | 62.9 | 0.7 | 79.5 | 49.0 |
| 2 4 2 | 2.2297 | 40.42 | 2 | 181.3 | 6.1 | 61.2 | 28.6 |
| 0 0 4 | 2.1997 | 41.00 | 2 | 31.3 | 0.2 | 41.2 | 12.6 |
| 2 4 0 | 2.1921 | 41.15 | 2 | 63.0 | 0.7 | 93.6 | 64.8 |
| 1 2 −3 | 2.1706 | 41.57 | 2 | 124.3 | 2.7 | 57.2 | 23.7 |
| 3 1 −1 | 2.1650 | 41.69 | 2 | 162.7 | 4.6 | 44.7 | 14.4 |
| 0 1 4 | 2.1571 | 41.84 | 2 | 141.3 | 3.4 | 60.0 | 25.8 |
| −2 1 2 | 2.1316 | 42.37 | 2 | 163.6 | 4.5 | 48.2 | 16.3 |
| 3 2 4 | 2.1188 | 42.64 | 2 | 160.1 | 4.2 | 48.2 | 16.1 |
| 3 1 4 | 2.1057 | 42.92 | 2 | 123.8 | 2.5 | 66.8 | 30.6 |
| −2 2 1 | 2.0954 | 43.14 | 2 | 107.1 | 1.8 | 50.4 | 17.2 |
| 1 −3 2 | 2.0952 | 43.14 | 2 | 186.8 | 5.6 | 76.0 | 39.2 |
| 1 4 −1 | 2.0916 | 43.22 | 2 | 169.8 | 4.6 | 39.8 | 10.7 |
| 3 4 2 | 2.0841 | 43.38 | 2 | 33.9 | 0.2 | 60.6 | 24.8 |
| 2 4 3 | 2.0566 | 43.99 | 2 | 163.8 | 4.1 | 48.3 | 15.3 |
| 3 0 −1 | 2.0532 | 44.07 | 2 | 149.4 | 3.4 | 46.4 | 14.1 |
| 4 2 2 | 2.0364 | 44.45 | 2 | 257.2 | 9.9 | 65.6 | 27.7 |
| 3 −1 0 | 2.0260 | 44.69 | 2 | 16.7 | 0.0 | 37.8 | 9.1 |
| 2 −1 4 | 2.0197 | 44.84 | 2 | 15.0 | 0.0 | 37.8 | 9.1 |
| 0 4 −1 | 2.0042 | 45.20 | 2 | 82.0 | 1.0 | 52.5 | 17.3 |
| 2 −2 3 | 1.9977 | 45.36 | 2 | 151.7 | 3.3 | 47.1 | 13.8 |
| 4 2 1 | 1.9927 | 45.48 | 2 | 136.8 | 2.7 | 63.0 | 24.6 |
| 0 2 4 | 1.9925 | 45.49 | 2 | 233.3 | 7.7 | 66.6 | 27.5 |
| 1 3 4 | 1.9899 | 45.55 | 2 | 183.8 | 4.8 | 80.4 | 40.0 |
| 4 1 2 | 1.9837 | 45.70 | 2 | 48.7 | 0.3 | 53.9 | 17.9 |
| 4 2 3 | 1.9753 | 45.91 | 2 | 43.0 | 0.3 | 47.6 | 13.8 |
| 4 3 2 | 1.9729 | 45.96 | 2 | 268.9 | 10.0 | 32.3 | 6.3 |
| 1 4 3 | 1.9572 | 46.35 | 2 | 216.1 | 6.4 | 71.2 | 30.4 |
| 4 3 1 | 1.9276 | 47.11 | 2 | 51.1 | 0.3 | 36.9 | 7.9 |
| 4 1 3 | 1.9217 | 47.26 | 2 | 231.4 | 7.0 | 46.0 | 12.3 |
| 2 1 5 | 1.9195 | 47.32 | 2 | 222.6 | 6.4 | 40.1 | 9.3 |
| 1 3 −3 | 1.9054 | 47.69 | 2 | 107.5 | 1.5 | 46.3 | 12.2 |
| 0 2 −4 | 1.9021 | 47.78 | 2 | 96.0 | 1.2 | 37.5 | 8.0 |
| 1 −2 4 | 1.8981 | 47.89 | 2 | 122.9 | 1.9 | 43.8 | 10.9 |
| 1 1 5 | 1.8916 | 48.06 | 2 | 97.6 | 1.2 | 39.6 | 8.8 |
| 2 2 5 | 1.8886 | 48.14 | 2 | 235.4 | 6.9 | 69.0 | 26.8 |
| 1 1 −4 | 1.8853 | 48.23 | 2 | 45.4 | 0.3 | 40.4 | 9.2 |
| 1 4 −2 | 1.8730 | 48.57 | 2 | 284.5 | 9.9 | 74.0 | 30.3 |
| 1 −3 3 | 1.8719 | 48.60 | 2 | 226.3 | 6.3 | 61.2 | 20.7 |
| −2 2 2 | 1.8678 | 48.71 | 2 | 232.2 | 6.5 | 62.8 | 21.7 |
| 4 2 0 | 1.8622 | 48.87 | 2 | 321.2 | 12.4 | 106.5 | 62.2 |
| 3 1 −2 | 1.8620 | 48.87 | 2 | 103.4 | 1.3 | 46.0 | 11.6 |
| −3 1 1 | 1.8576 | 49.00 | 2 | 207.5 | 5.2 | 50.4 | 13.9 |
| 2 5 1 | 1.8474 | 49.29 | 2 | 135.1 | 2.2 | 45.6 | 11.2 |
| 4 1 0 | 1.8310 | 49.76 | 2 | 228.0 | 6.0 | 56.9 | 17.2 |
| 3 2 5 | 1.8222 | 50.01 | 2 | 132.1 | 2.0 | 52.3 | 14.4 |
| 1 2 5 | 1.8207 | 50.06 | 2 | 149.0 | 2.5 | 53.4 | 15.0 |
| 4 0 1 | 1.8154 | 50.22 | 2 | 194.4 | 4.3 | 56.6 | 16.8 |
| −2 1 3 | 1.8068 | 50.47 | 2 | 101.8 | 1.2 | 51.0 | 13.5 |
| 1 5 1 | 1.8028 | 50.59 | 2 | 215.4 | 5.2 | 51.9 | 14.0 |
| 4 3 4 | 1.7961 | 50.79 | 2 | 187.2 | 3.9 | 47.4 | 11.6 |
| 3 4 −1 | 1.7840 | 51.16 | 2 | 184.8 | 3.7 | 57.5 | 16.8 |
| 3 −2 2 | 1.7825 | 51.21 | 2 | 283.2 | 8.7 | 59.3 | 17.8 |
| 3 5 2 | 1.7768 | 51.38 | 2 | 128.5 | 1.8 | 44.1 | 9.8 |
| 3 −1 4 | 1.7753 | 51.43 | 2 | 285.2 | 8.7 | 53.9 | 14.6 |
| 3 3 5 | 1.7525 | 52.15 | 2 | 133.3 | 1.8 | 51.7 | 13.2 |
| −1 3 3 | 1.7477 | 52.30 | 2 | 236.9 | 5.8 | 45.0 | 9.9 |
| 0 4 3 | 1.7467 | 52.34 | 2 | 131.9 | 1.8 | 44.6 | 9.8 |
| 0 1 5 | 1.7417 | 52.50 | 2 | 127.5 | 1.7 | 44.7 | 9.7 |
| 3 3 −2 | 1.7408 | 52.53 | 2 | 185.6 | 3.5 | 39.6 | 7.6 |
| 1 −4 2 | 1.7033 | 53.78 | 2 | 196.0 | 3.7 | 42.3 | 8.4 |
| 4 2 −1 | 1.6886 | 54.28 | 2 | 95.1 | 0.9 | 49.1 | 11.1 |
| 4 4 4 | 1.6869 | 54.34 | 2 | 257.0 | 6.3 | 77.1 | 27.4 |
| −3 1 2 | 1.6625 | 55.21 | 2 | 177.0 | 2.9 | 50.8 | 11.6 |
| 1 −3 4 | 1.6467 | 55.78 | 2 | 204.3 | 3.7 | 68.6 | 20.8 |
| 4 3 −1 | 1.6416 | 55.97 | 2 | 176.8 | 2.8 | 46.0 | 9.3 |
| 1 3 −4 | 1.6179 | 56.86 | 2 | 258.8 | 5.7 | 64.1 | 17.6 |
| 2 4 5 | 1.6128 | 57.06 | 2 | 126.3 | 1.4 | 53.5 | 12.2 |
| 4 5 1 | 1.6013 | 57.51 | 2 | 189.6 | 3.0 | 45.1 | 8.6 |
| 1 5 −2 | 1.5729 | 58.64 | 2 | 63.9 | 0.3 | 43.0 | 7.6 |
| 3 2 6 | 1.5706 | 58.74 | 2 | 97.2 | 0.8 | 43.2 | 7.6 |
| 4 3 −2 | 1.4731 | 63.05 | 2 | 65.0 | 0.3 | 47.5 | 8.3 |
| 0 4 −4 | 1.4727 | 63.07 | 2 | 115.5 | 0.9 | 62.4 | 14.3 |
| 5 0 3 | 1.4606 | 63.66 | 2 | 229.5 | 3.5 | 95.7 | 33.1 |
| 1 6 2 | 1.4603 | 63.67 | 2 | 173.5 | 2.0 | 77.2 | 21.5 |
| 1 3 6 | 1.4456 | 64.40 | 2 | 196.1 | 2.5 | 46.6 | 7.7 |
| 3 5 −2 | 1.4337 | 65.00 | 2 | 187.4 | 2.2 | 49.9 | 8.8 |
| 0 1 −6 | 1.4307 | 65.15 | 2 | 150.1 | 1.4 | 52.6 | 9.7 |
| 0 6 0 | 1.3904 | 67.29 | 2 | 72.5 | 0.3 | 49.9 | 8.3 |
| 1 −2 6 | 1.3883 | 67.40 | 2 | 115.8 | 0.8 | 56.2 | 10.5 |
| 4 −2 4 | 1.3687 | 68.50 | 2 | 73.8 | 0.3 | 58.1 | 11.0 |
| −3 2 3 | 1.3635 | 68.80 | 2 | 145.9 | 1.2 | 54.3 | 9.6 |
| 5 −1 2 | 1.3535 | 69.37 | 2 | 121.1 | 0.8 | 60.6 | 11.8 |
| −1 3 5 | 1.3508 | 69.54 | 2 | 18.3 | 0.0 | 62.5 | 12.5 |
| 5 5 5 | 1.3495 | 69.61 | 2 | 56.1 | 0.2 | 48.4 | 7.5 |
| 0 6 2 | 1.3477 | 69.72 | 2 | 82.6 | 0.4 | 68.6 | 15.0 |

### Limits

As a test, six supercells were drawn from the harmonic phonons' own distribution of displacements, with zero-point motion. This is the rms force that the harmonic constants miss in them, as a share of the whole, at the first of 100, 300 and 600 K where it passes 40%. The test's supercell is smaller than the phonons', and has harmonic constants of its own. A large share need not shift an element's mean frequency much.

| T (K) | All atoms of F3 | F | Ge | Sb | Bi |
| --- | --- | --- | --- | --- | --- |
| 600 | 48% | 53% | 42% | 38% | 49% |

Texture, absorption, anomalous scattering and diffuse scattering are left out. Each ordering is periodic, so lines that come only from its order would be weaker, broader or absent in a disordered sample. With the force constants interpolated between the supercell's own wave vectors, F3 has imaginary modes down to 0.54i THz, which are left out of any sum that meets them. At q = (0, 1/2, 0) in the conventional cell's reciprocal axes, interpolation gives 0.54i THz, and a supercell that holds that wave vector gives 0.53 THz. So that mode is an artefact of the interpolation. False softness tends to overstate the atoms' thermal motion, and makes other values that hang on the lowest modes less sure. In F3 48% of the rms force at 600 K isn't harmonic, so its values at that temperature and above are rough. No separate long-range electric term is added to the phonons, so the splitting of longitudinal from transverse optical modes is missing at Γ and rough near it.

## Local structure and the atoms' vibrations of polymorph F3

The phonons here are calculated in the learned interatomic potential that was used for the structure search.

Total scattering and X-ray absorption fine structure see distances between atoms, blurred by vibration. Neighbours tend to move together, so the blur is less than their separate motions would give. For two atoms joined by the unit vector d, the mean square relative displacement is σ² = d·U₁·d + d·U₂·d − 2⟨(d·u₁)(d·u₂)⟩, where U is an atom's own mean square displacement and the last term is summed over all the phonons with their phases.

Polymorph F3's values are those of ordering F3-1 (P1, 40 atoms) alone. It stands for 100% of the weight at 300 K, which is its own and that of any other orderings that weren't calculated and are assigned to it. It is periodic, so disorder among the sites isn't included.

### Polymorph F3

The phonons are the learned potential's, from a supercell of 2520 atoms and a mesh of 8×8×6 wave vectors. Distances are those of its static structure, with no thermal expansion.

#### Near contacts

Each row is a set of contacts that symmetry makes equal, in the first shell of its two elements. Two elements are listed if their shortest distance is within 1.25 times the larger of their nearest-neighbour distances. A shell ends at the widest gap in their distances that begins within 1.35 times the shortest. σ² is in Å². The last column is the share of the two atoms' separate motion at 300 K that their moving together removes.

| Pair | Length (Å) | In the primitive cell | σ² at 20 K | σ² at 100 K | σ² at 200 K | σ² at 300 K | σ² at 450 K | σ² at 600 K | Correlation |
| --- | --- | --- | --- | --- | --- | --- | --- | --- | --- |
| Ge–F | 1.695 | 1 | 0.0015 | 0.0015 | 0.0015 | 0.0016 | 0.0018 | 0.0021 | 94% |
| Ge–F | 1.696 | 1 | 0.0015 | 0.0015 | 0.0015 | 0.0016 | 0.0018 | 0.0021 | 93% |
| Ge–F | 1.755 | 1 | 0.0019 | 0.0019 | 0.0020 | 0.0022 | 0.0027 | 0.0032 | 92% |
| Ge–F | 1.755 | 1 | 0.0018 | 0.0019 | 0.0020 | 0.0022 | 0.0027 | 0.0032 | 90% |
| Ge–F | 1.785 | 1 | 0.0021 | 0.0021 | 0.0023 | 0.0027 | 0.0034 | 0.0042 | 88% |
| Ge–F | 1.812 | 1 | 0.0022 | 0.0022 | 0.0024 | 0.0028 | 0.0036 | 0.0045 | 87% |
| Ge–F | 1.815 | 1 | 0.0023 | 0.0024 | 0.0027 | 0.0033 | 0.0042 | 0.0053 | 88% |
| Ge–F | 1.832 | 1 | 0.0023 | 0.0024 | 0.0026 | 0.0031 | 0.0040 | 0.0051 | 88% |
| Ge–F | 1.843 | 1 | 0.0025 | 0.0027 | 0.0031 | 0.0037 | 0.0049 | 0.0062 | 82% |
| Ge–F | 1.860 | 1 | 0.0026 | 0.0027 | 0.0032 | 0.0039 | 0.0052 | 0.0066 | 82% |
| Ge–F | 1.890 | 1 | 0.0027 | 0.0029 | 0.0035 | 0.0044 | 0.0060 | 0.0076 | 79% |
| Ge–F | 1.908 | 1 | 0.0030 | 0.0032 | 0.0040 | 0.0051 | 0.0069 | 0.0089 | 77% |
| Sb–F | 1.832 | 1 | 0.0014 | 0.0014 | 0.0014 | 0.0015 | 0.0017 | 0.0020 | 95% |
| Sb–F | 1.835 | 1 | 0.0014 | 0.0014 | 0.0015 | 0.0015 | 0.0018 | 0.0021 | 96% |
| Sb–F | 1.838 | 1 | 0.0014 | 0.0014 | 0.0015 | 0.0016 | 0.0018 | 0.0021 | 94% |
| Sb–F | 1.839 | 1 | 0.0014 | 0.0014 | 0.0015 | 0.0015 | 0.0018 | 0.0021 | 94% |
| Sb–F | 1.842 | 1 | 0.0015 | 0.0015 | 0.0015 | 0.0016 | 0.0018 | 0.0021 | 96% |
| Sb–F | 1.848 | 1 | 0.0015 | 0.0015 | 0.0015 | 0.0016 | 0.0019 | 0.0022 | 96% |
| Sb–F | 1.874 | 1 | 0.0016 | 0.0016 | 0.0017 | 0.0018 | 0.0022 | 0.0026 | 93% |
| Sb–F | 1.885 | 1 | 0.0017 | 0.0017 | 0.0018 | 0.0020 | 0.0024 | 0.0029 | 93% |
| Sb–F | 1.890 | 1 | 0.0017 | 0.0017 | 0.0018 | 0.0020 | 0.0024 | 0.0029 | 95% |
| Sb–F | 1.893 | 1 | 0.0017 | 0.0017 | 0.0018 | 0.0020 | 0.0024 | 0.0029 | 90% |
| Sb–F | 1.893 | 1 | 0.0017 | 0.0017 | 0.0018 | 0.0020 | 0.0024 | 0.0029 | 91% |
| Sb–F | 1.903 | 1 | 0.0018 | 0.0018 | 0.0019 | 0.0021 | 0.0025 | 0.0031 | 91% |
| Sb–F | 1.908 | 1 | 0.0018 | 0.0018 | 0.0019 | 0.0021 | 0.0026 | 0.0032 | 93% |
| Sb–F | 1.908 | 1 | 0.0018 | 0.0018 | 0.0020 | 0.0022 | 0.0027 | 0.0034 | 92% |
| Sb–F | 1.910 | 1 | 0.0018 | 0.0018 | 0.0020 | 0.0022 | 0.0027 | 0.0034 | 92% |
| Sb–F | 1.917 | 1 | 0.0018 | 0.0019 | 0.0020 | 0.0022 | 0.0028 | 0.0034 | 88% |
| Sb–F | 1.918 | 1 | 0.0018 | 0.0018 | 0.0020 | 0.0022 | 0.0027 | 0.0033 | 91% |
| Sb–F | 1.925 | 1 | 0.0019 | 0.0019 | 0.0021 | 0.0024 | 0.0030 | 0.0037 | 91% |
| Bi–F | 2.090 | 1 | 0.0024 | 0.0026 | 0.0031 | 0.0038 | 0.0052 | 0.0066 | 86% |
| Bi–F | 2.187 | 1 | 0.0030 | 0.0034 | 0.0044 | 0.0058 | 0.0081 | 0.0104 | 72% |
| Bi–F | 2.207 | 1 | 0.0031 | 0.0035 | 0.0046 | 0.0061 | 0.0085 | 0.0111 | 78% |
| Bi–F | 2.241 | 1 | 0.0034 | 0.0040 | 0.0054 | 0.0073 | 0.0104 | 0.0135 | 73% |
| Bi–F | 2.244 | 1 | 0.0033 | 0.0039 | 0.0054 | 0.0072 | 0.0102 | 0.0133 | 65% |
| Bi–F | 2.275 | 1 | 0.0035 | 0.0040 | 0.0056 | 0.0075 | 0.0107 | 0.0140 | 76% |
| Bi–F | 2.275 | 1 | 0.0033 | 0.0038 | 0.0053 | 0.0071 | 0.0100 | 0.0131 | 67% |
| Bi–F | 2.289 | 1 | 0.0028 | 0.0034 | 0.0048 | 0.0065 | 0.0091 | 0.0119 | 68% |
| Bi–F | 2.292 | 1 | 0.0034 | 0.0043 | 0.0064 | 0.0087 | 0.0125 | 0.0164 | 60% |
| Bi–F | 2.332 | 1 | 0.0031 | 0.0039 | 0.0056 | 0.0076 | 0.0108 | 0.0141 | 72% |
| Bi–F | 2.361 | 1 | 0.0038 | 0.0052 | 0.0081 | 0.0113 | 0.0164 | 0.0216 | 55% |
| Bi–F | 2.365 | 1 | 0.0034 | 0.0044 | 0.0066 | 0.0091 | 0.0131 | 0.0171 | 62% |
| Bi–F | 2.436 | 1 | 0.0036 | 0.0052 | 0.0084 | 0.0118 | 0.0171 | 0.0225 | 65% |
| Bi–F | 2.436 | 1 | 0.0049 | 0.0071 | 0.0116 | 0.0165 | 0.0241 | 0.0319 | 41% |
| Bi–F | 2.447 | 1 | 0.0037 | 0.0057 | 0.0094 | 0.0133 | 0.0194 | 0.0256 | 44% |
| Bi–F | 2.455 | 1 | 0.0036 | 0.0048 | 0.0074 | 0.0103 | 0.0149 | 0.0196 | 57% |
| Bi–F | 2.460 | 1 | 0.0034 | 0.0051 | 0.0082 | 0.0115 | 0.0167 | 0.0220 | 55% |
| Bi–F | 2.468 | 1 | 0.0043 | 0.0056 | 0.0087 | 0.0121 | 0.0176 | 0.0231 | 56% |
| Bi–F | 2.508 | 1 | 0.0043 | 0.0068 | 0.0114 | 0.0162 | 0.0238 | 0.0314 | 45% |
| Bi–F | 2.525 | 1 | 0.0035 | 0.0050 | 0.0078 | 0.0109 | 0.0159 | 0.0209 | 52% |
| Bi–F | 2.533 | 1 | 0.0050 | 0.0071 | 0.0114 | 0.0163 | 0.0238 | 0.0314 | 47% |
| Bi–F | 2.591 | 1 | 0.0037 | 0.0062 | 0.0105 | 0.0150 | 0.0219 | 0.0289 | 31% |
| Bi–F | 2.599 | 1 | 0.0042 | 0.0071 | 0.0120 | 0.0173 | 0.0254 | 0.0335 | 50% |
| Bi–F | 2.621 | 1 | 0.0038 | 0.0059 | 0.0098 | 0.0139 | 0.0203 | 0.0267 | 51% |
| Bi–F | 2.643 | 1 | 0.0043 | 0.0075 | 0.0129 | 0.0185 | 0.0272 | 0.0359 | 29% |
| Bi–F | 2.736 | 1 | 0.0042 | 0.0074 | 0.0127 | 0.0183 | 0.0268 | 0.0355 | 44% |

Where a shell is narrow, a measurement sees its thermal σ² and the static variance of its lengths added together. By kind, and split at any gap of over 0.2 Å, these are:

| Pair | Contacts in the primitive cell | Mean length (Å) | Static variance (Å²) | Thermal σ² at 20 K (Å²) | At 300 K | Range of lengths (Å) | Range of σ² at 300 K |
| --- | --- | --- | --- | --- | --- | --- | --- |
| Ge–F | 12 | 1.804 | 0.0044 | 0.0022 | 0.0030 | 1.695 to 1.908 | 0.0016 to 0.0051 |
| Sb–F | 18 | 1.881 | 0.0010 | 0.0017 | 0.0019 | 1.832 to 1.925 | 0.0015 to 0.0024 |
| Bi–F | 26 | 2.408 | 0.0249 | 0.0037 | 0.0112 | 2.090 to 2.736 | 0.0038 to 0.0185 |

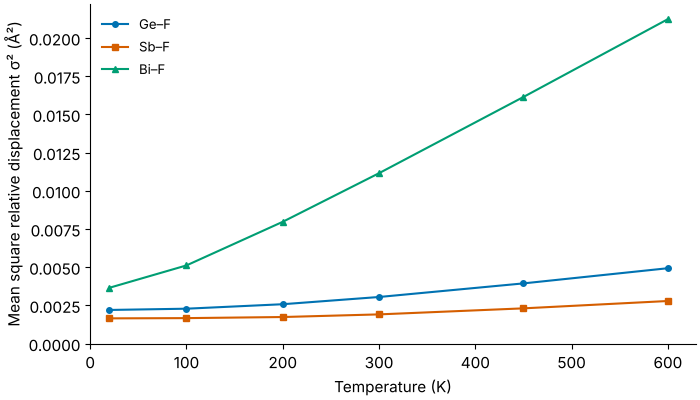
The mean σ² of each kind of near contact in F3. A stiff bond has a small value that rises slowly.

#### Pair distribution

Every pair within 13.5 Å adds a Gaussian of variance σ² at its distance. With ρᵢⱼ(r) the pairs of two elements per Å and per atom, each counted from both of its atoms, ρ the atoms per Å³ and w an element's weight, G(r) = Σ wᵢ·wⱼ·ρᵢⱼ(r)/(⟨w⟩²·r) − 4πr·ρ. Here ρ = 1/14.795. For X-rays w is taken as the atomic number, and for neutrons it is the natural element's scattering length in pymatgen's table. At 300 K, in 1/Å²:

| r (Å) | X-rays | neutrons |
| --- | --- | --- |
| 1.20 | −1.02 | −1.02 |
| 1.30 | −1.10 | −1.10 |
| 1.40 | −1.19 | −1.19 |
| 1.50 | −1.27 | −1.27 |
| 1.60 | −1.33 | −1.31 |
| 1.70 | −0.64 | −0.17 |
| 1.80 | 1.35 | 1.50 |
| 1.90 | 3.04 | 2.12 |
| 2.00 | −1.03 | −1.16 |
| 2.10 | −0.98 | −1.26 |
| 2.20 | −0.08 | −0.70 |
| 2.30 | 0.48 | −0.17 |
| 2.40 | 0.42 | 0.64 |
| 2.50 | 0.46 | 2.06 |
| 2.60 | 0.18 | 2.95 |
| 2.70 | −0.52 | 2.39 |
| 2.80 | −1.31 | 0.80 |
| 2.90 | −1.83 | −0.34 |
| 3.00 | −2.06 | −0.88 |
| 3.10 | −2.21 | −1.25 |
| 3.20 | −2.26 | −1.54 |
| 3.30 | −1.74 | −1.57 |
| 3.40 | −1.82 | −1.52 |
| 3.50 | −1.84 | −1.24 |
| 3.60 | −0.30 | −0.69 |
| 3.70 | 1.21 | −0.02 |
| 3.80 | −0.48 | −0.06 |
| 3.90 | 0.17 | −0.21 |
| 4.00 | 1.91 | 0.08 |
| 4.10 | 3.19 | 0.32 |
| 4.20 | 4.01 | 0.58 |
| 4.30 | 3.45 | 0.68 |
| 4.40 | 1.64 | 0.57 |
| 4.50 | 0.41 | 0.42 |
| 4.60 | −0.09 | 0.33 |
| 4.70 | −0.24 | 0.34 |
| 4.80 | −0.32 | 0.36 |
| 4.90 | −0.31 | 0.35 |
| 5.00 | −0.18 | 0.36 |
| 5.10 | −0.28 | 0.30 |
| 5.20 | −0.61 | 0.16 |
| 5.30 | −0.85 | 0.06 |
| 5.40 | −0.92 | −0.06 |
| 5.50 | −0.87 | −0.27 |
| 5.60 | −0.65 | −0.39 |
| 5.70 | −0.32 | −0.38 |
| 5.80 | −0.03 | −0.24 |
| 5.90 | 0.24 | −0.07 |
| 6.00 | 0.74 | 0.09 |
| 6.10 | 1.15 | 0.21 |
| 6.20 | 0.89 | 0.16 |
| 6.30 | 0.10 | −0.05 |
| 6.40 | −0.70 | −0.33 |
| 6.50 | −1.24 | −0.54 |
| 6.60 | −1.43 | −0.60 |
| 6.70 | −1.38 | −0.50 |
| 6.80 | −1.30 | −0.30 |
| 6.90 | −1.18 | −0.07 |
| 7.00 | −1.06 | 0.07 |
| 7.10 | −0.90 | 0.11 |
| 7.20 | −0.61 | 0.09 |
| 7.30 | −0.29 | 0.00 |
| 7.40 | 0.06 | −0.04 |
| 7.50 | 0.33 | −0.01 |
| 7.60 | 0.25 | −0.04 |
| 7.70 | −0.25 | −0.12 |
| 7.80 | −0.61 | −0.14 |
| 7.90 | −0.04 | 0.03 |
| 8.00 | 1.30 | 0.31 |

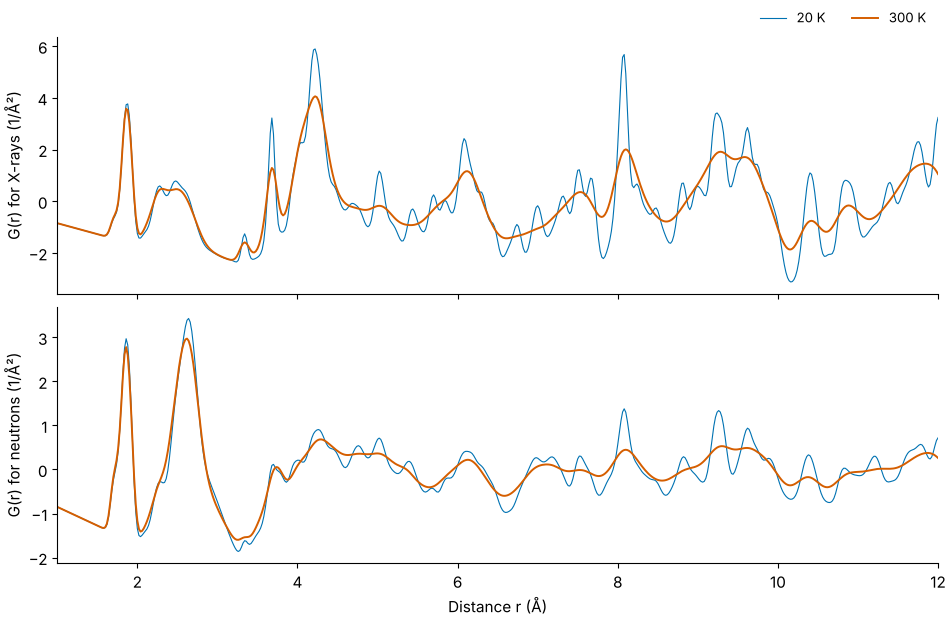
The reduced pair distribution function of F3 at 20 and 300 K, weighted for X-rays and for neutrons. The peaks' widths come from harmonic vibration alone, with no instrument's blur.

#### Kinetic energies and isotopes

An atom's kinetic energy K is half of its share of every mode's energy, and its mean force constant is its mass times its mean square angular frequency. K exceeds the classical 3kT/2 by an amount that, when hot, goes as the force constant over the mass, so among one element's sites the stiffest draws the heavy isotopes most. Modes too soft to count elsewhere are given their classical energy here. For a nominal isotope one unit heavier than the element's mean mass m, whether or not it has one, ln β = (K/kT − 3/2)/(m + 1), to first order in the mass. For the first site below at 300 K that is (48.457/25.852 − 1.5)/(19.00 + 1) = 18.72×10⁻³. Between two phases at equilibrium the difference of their 1000 ln β is the vibrational part of the fractionation, per thousand. In the heaviest elements the nucleus's size matters more.

| Element | Atoms | Nearest neighbour (Å) | K at 20 K (meV) | K at 300 K | K at 600 K | Force constant (N/m) | 1000 ln β at 300 K | At 600 K |
| --- | --- | --- | --- | --- | --- | --- | --- | --- |
| F | 1 | 1.755 | 29.944 | 48.457 | 82.777 | 162 | 18.72 | 5.05 |
| F | 1 | 1.903 | 29.244 | 48.102 | 82.572 | 155 | 18.04 | 4.85 |
| F | 1 | 1.838 | 30.798 | 50.012 | 83.777 | 195 | 21.73 | 6.02 |
| F | 1 | 1.918 | 31.208 | 48.658 | 82.846 | 163 | 19.11 | 5.12 |
| F | 1 | 1.815 | 29.700 | 47.635 | 82.254 | 145 | 17.13 | 4.54 |
| F | 1 | 1.893 | 29.848 | 48.452 | 82.776 | 162 | 18.71 | 5.05 |
| F | 1 | 1.755 | 31.270 | 49.028 | 83.094 | 172 | 19.83 | 5.36 |
| F | 1 | 1.890 | 29.957 | 48.526 | 82.816 | 163 | 18.85 | 5.09 |
| F | 1 | 2.090 | 25.162 | 45.019 | 80.809 | 99 | 12.07 | 3.15 |
| F | 1 | 2.187 | 27.443 | 45.694 | 81.143 | 109 | 13.38 | 3.47 |
| F | 1 | 1.812 | 29.289 | 47.757 | 82.343 | 148 | 17.37 | 4.63 |
| F | 1 | 1.908 | 29.414 | 48.028 | 82.516 | 153 | 17.89 | 4.80 |
| F | 1 | 1.860 | 29.909 | 47.442 | 82.114 | 140 | 16.76 | 4.41 |
| F | 1 | 1.832 | 32.479 | 48.978 | 82.971 | 167 | 19.73 | 5.24 |
| F | 1 | 1.839 | 30.701 | 50.043 | 83.796 | 196 | 21.79 | 6.04 |
| F | 1 | 1.874 | 30.390 | 49.040 | 83.140 | 174 | 19.85 | 5.40 |
| F | 1 | 1.893 | 30.208 | 48.701 | 82.916 | 166 | 19.19 | 5.18 |
| F | 1 | 1.696 | 32.581 | 51.002 | 84.370 | 214 | 23.64 | 6.59 |
| F | 1 | 1.925 | 30.487 | 48.223 | 82.593 | 155 | 18.27 | 4.87 |
| F | 1 | 1.917 | 30.217 | 48.182 | 82.584 | 155 | 18.19 | 4.86 |
| F | 1 | 1.885 | 30.392 | 48.821 | 82.995 | 169 | 19.43 | 5.26 |
| F | 1 | 1.832 | 31.808 | 50.647 | 84.157 | 207 | 22.96 | 6.38 |
| F | 1 | 1.842 | 30.649 | 49.982 | 83.754 | 194 | 21.67 | 5.99 |
| F | 1 | 1.843 | 29.203 | 47.105 | 81.944 | 135 | 16.11 | 4.24 |
| F | 1 | 1.848 | 30.509 | 49.804 | 83.633 | 190 | 21.33 | 5.88 |
| F | 1 | 1.910 | 32.126 | 49.093 | 83.078 | 171 | 19.95 | 5.34 |
| F | 1 | 1.890 | 30.904 | 48.015 | 82.441 | 150 | 17.87 | 4.72 |
| F | 1 | 2.207 | 26.589 | 45.454 | 81.022 | 106 | 12.91 | 3.35 |
| F | 1 | 1.908 | 29.888 | 48.177 | 82.592 | 156 | 18.18 | 4.87 |
| F | 1 | 1.695 | 32.848 | 50.983 | 84.350 | 214 | 23.61 | 6.57 |
| F | 1 | 1.835 | 31.522 | 50.377 | 83.979 | 201 | 22.43 | 6.21 |
| F | 1 | 1.785 | 29.674 | 47.971 | 82.469 | 152 | 17.78 | 4.75 |
| Ge | 1 | 1.695 | 29.142 | 48.188 | 82.650 | 605 | 4.94 | 1.34 |
| Ge | 1 | 1.696 | 28.625 | 48.198 | 82.674 | 609 | 4.95 | 1.34 |
| Sb | 1 | 1.839 | 23.892 | 46.657 | 81.867 | 862 | 2.48 | 0.68 |
| Sb | 1 | 1.835 | 23.998 | 46.720 | 81.905 | 870 | 2.50 | 0.69 |
| Sb | 1 | 1.832 | 23.626 | 46.639 | 81.866 | 862 | 2.48 | 0.68 |
| Bi | 1 | 2.241 | 9.419 | 39.881 | 78.119 | 188 | 0.20 | 0.05 |
| Bi | 1 | 2.187 | 9.805 | 39.978 | 78.169 | 205 | 0.22 | 0.06 |
| Bi | 1 | 2.090 | 10.031 | 40.135 | 78.254 | 234 | 0.25 | 0.06 |

### Limits

As a test, six supercells were drawn from the harmonic phonons' own distribution of displacements, with zero-point motion. This is the rms force that the harmonic constants miss in them, as a share of the whole, at the first of 100, 300 and 600 K where it passes 40%. The test's supercell is smaller than the phonons', and has harmonic constants of its own. A large share need not shift an element's mean frequency much.

| T (K) | All atoms of F3 | F | Ge | Sb | Bi |
| --- | --- | --- | --- | --- | --- |
| 600 | 48% | 53% | 42% | 38% | 49% |

The motion is harmonic, so the peaks are symmetric. These values have no error bar of their own. With the force constants interpolated between the supercell's own wave vectors, F3 has imaginary modes down to 0.54i THz, which are left out of any sum that meets them. At q = (0, 1/2, 0) in the conventional cell's reciprocal axes, interpolation gives 0.54i THz, and a supercell that holds that wave vector gives 0.53 THz. So that mode is an artefact of the interpolation. False softness tends to overstate the atoms' thermal motion, and makes other values that hang on the lowest modes less sure. In F3 48% of the rms force at 600 K isn't harmonic, so its values at that temperature and above are rough. No separate long-range electric term is added to the phonons, so the splitting of longitudinal from transverse optical modes is missing at Γ and rough near it.
